# Simulated properties of Er3Al4O4F13, polymorph S2

The nominal charges in Er3Al4O4F13 are Er +3, Al +3, O -2 and F -1. A structure search gave the polymorphs and their orderings their names. “The learned potential” is the interatomic potential of that search. Our DFT code, like VASP, is a plane-wave DFT code. These logs supplement a report on the compound, whose other calculations supply the inputs that aren't derived here.

S2, an ordered state, as relaxed in r²SCAN+rVV10 with no U, in fractional coordinates:
P1; a 5.048, b 9.768, c 12.140, α 93.0, β 101.3, γ 96.2
Er 0.060 0.331 0.038
Er 0.657 0.233 0.466
Er 0.397 0.309 0.801
Er 0.011 0.827 0.032
Er 0.666 0.732 0.470
Er 0.441 0.808 0.795
Al 0.961 0.046 0.850
Al 0.664 0.456 0.234
Al 0.230 0.512 0.541
Al 0.476 0.048 0.994
Al 0.909 0.537 0.849
Al 0.618 0.956 0.233
Al 0.232 0.008 0.533
Al 0.533 0.555 0.995
O 0.209 0.925 0.893
O 0.433 0.462 0.111
O 0.238 0.175 0.951
O 0.732 0.428 0.944
O 0.215 0.459 0.899
O 0.383 0.970 0.113
O 0.735 0.959 0.943
O 0.709 0.668 0.893
F 0.289 0.094 0.408
F 0.508 0.419 0.520
F 0.723 0.430 0.734
F 0.518 0.331 0.304
F 0.741 0.175 0.075
F 0.284 0.604 0.420
F 0.194 0.417 0.659
F 0.997 0.382 0.451
F 0.958 0.404 0.206
F 0.092 0.139 0.745
F 0.965 0.614 0.555
F 0.716 0.175 0.845
F 0.731 0.100 0.320
F 0.736 0.598 0.327
F 0.208 0.911 0.651
F 0.756 0.931 0.737
F 0.500 0.826 0.306
F 0.826 0.644 0.103
F 0.517 0.917 0.517
F 0.470 0.156 0.609
F 0.001 0.875 0.443
F 0.900 0.908 0.191
F 0.083 0.657 0.775
F 0.960 0.109 0.537
F 0.330 0.696 0.010
F 0.477 0.658 0.623
Er has 6 or 7 O/F at 2.13–2.51 Å (uncounted ones from 2.54); Al has 4 to 6 O/F at 1.69–1.98 Å.
By those neighbours, the Er polyhedra share corners and edges with one another and form isolated groups and chains; the Al polyhedra share corners and edges with one another and form isolated groups and chains. All the bonds between cations and anions together form a three-dimensional network.

A calculation below may use another cell or other axes, or relax the structure again.

## Magnetism of Er3Al4O4F13, polymorph S2

These runs look for the magnetic ground state. They fix a Hubbard U, try several fillings of the open shells, and go on to compare spin orders where there are any to compare.

Starting structure, polymorph S2, as r²SCAN+rVV10 relaxed it
atoms  volume (Å³ an atom)
48     12.123

Our DFT code, linear response in r²SCAN+U, polymorph S2, in a first state, with U in = Er 4.0 eV, cell repeated 2×1×1
Crystal: 96 atoms, lattice volume = 1163.828 Å³
The response gave no U.

Mean energy of the shell's filled levels (eV), polymorph S2, and the U at which r²SCAN+U meets HSE06: U in + (HSE06 − at U in) / (at U in + 1 − at U in)
element  measured from                      HSE06  at U in  at U in + 1  U (eV)
Er       the mean of the filled F p levels  0.588  -0.031   -0.575       2.86

Our DFT code, linear response in r²SCAN+U, polymorph S2, in the lowest state of the search below, with U in = Er 2.86 eV, cell repeated 2×1×1
Crystal: 96 atoms, lattice volume = 1163.828 Å³
Er (atom 42 and its equivalents): n₀ = 10.9972, χ₀ = -0.0124 eV⁻¹, χ = -0.0124 eV⁻¹, U = 0.458 eV
Er (atom 43 and its equivalents): n₀ = 10.9916, χ₀ = -0.0103 eV⁻¹, χ = -0.0101 eV⁻¹, U = 1.740 eV
Er (atom 44 and its equivalents): n₀ = 10.9957, χ₀ = -0.0113 eV⁻¹, χ = -0.0112 eV⁻¹, U = 1.051 eV
Er (atom 45 and its equivalents): n₀ = 10.9987, χ₀ = -0.0123 eV⁻¹, χ = -0.0122 eV⁻¹, U = 0.721 eV
Er (atom 46 and its equivalents): n₀ = 10.9907, χ₀ = -0.0101 eV⁻¹, χ = -0.0099 eV⁻¹, U = 1.888 eV
Er (atom 47 and its equivalents): n₀ = 10.9971, χ₀ = -0.0121 eV⁻¹, χ = -0.0120 eV⁻¹, U = 0.707 eV

Mean energy of the shell's filled levels (eV), polymorph S2, and the U at which r²SCAN+U meets HSE06: U in + (HSE06 − at U in) / (at U in + 1 − at U in)
element  measured from                      HSE06  at U in  at U in + 1  U (eV)
Er       the mean of the filled F p levels  0.588  0.591    0.045        2.87

U by element, polymorph S2. The U used comes from the state before the last search, as the mean over that element's sites, and the last column is how far it moves when recalculated in that search's lowest state
element  U used (eV)  from              change (eV)
Er       2.86         matched to HSE06  0.01

Occupation-matrix control in r²SCAN+U, polymorph S2, Er with 11 electrons: 62 of 63 starts converged, and the lowest 34 end within 1 meV an ion of each other.

above lowest (eV an ion)  gap (eV)  moments (μB)
0.0000                    4.40      Er |m| 2.96 to 2.96

The routes to the ground state at that U, polymorph S2. Each is named for its start, which the run is free to leave. The fillings tried have the nominal charge's count of electrons, or one within an electron of it. Where none of them beat the state that the search began with, an element's lowest filling is that state's
route                          E (eV)         gap (eV)  moments (μB)
lowest of all                  -102612.65798  4.406     Er +2.96,-2.96,-2.96,+2.96,-2.96,-2.96
each element's lowest filling  -102612.65776  4.402     Er +2.96,+2.96,+2.96,+2.96,+2.96,+2.96
Our code's search              -102612.65798  4.406     Er +2.96,-2.96,-2.96,+2.96,-2.96,-2.96
U-ramping                      not converged            none

Unlike fillings after relaxation of the cell and atoms in r²SCAN+U+D4, polymorph S2. The spin orders are calculated on filling 2
state      atoms  volume (Å³ an atom)  space group  E (eV)         gap (eV)  moments (μB)
filling 1  48     12.376               P1           -102615.52472  4.23      Er +2.96,+2.96,+2.96,+2.97,+2.96,+2.96
filling 2  48     12.376               P1           -102615.52481  4.229     Er +2.96,+2.96,+2.96,+2.97,+2.96,+2.96
filling 3  48     12.375               P1           -102609.75081  2.502     Er +0.99,+2.96,+0.99,+2.97,+2.96,+0.99

The same in HSE06+D4, polymorph S2
state      E (eV)         gap (eV)  moments (μB)
filling 2  -102466.81468  5.992     Er +2.96,+2.96,+2.96,+2.97,+2.96,+2.96
filling 3  -102462.30131  4.948     Er +0.99,+2.96,+0.99,+2.97,+2.96,+0.99

The primitive cell to which the supercells and wavevectors below refer, and its spins, polymorph S2
a =   5.0739  -0.0061  -0.0053  (Å; length 5.074)
b =  -1.0432   9.7704   0.0104  (Å; length 9.826)
c =  -2.3700  -0.8792  11.9863  (Å; length 12.250)
element  fractional position   moment (μB)
Er       0.0597 0.3302 0.0378  +2.96
Er       0.6559 0.2320 0.4648  +2.96
Er       0.3984 0.3108 0.8033  +2.96
Er       0.0082 0.8269 0.0312  +2.96
Er       0.6663 0.7311 0.4686  +2.96
Er       0.4407 0.8090 0.7941  +2.96

Collinear spin orders in r²SCAN+U, polymorph S2, with the occupation matrices held (which in tests changed such energies by up to about a third): the lowest 14 of 38, each against parallel spins in its own supercell (rows of the matrix on the primitive cell)
supercell    spins         above parallel (meV a primitive cell)  gap (eV)
101/010/002  uuuduudddudd  -0.262                                 4.24
200/010/001  udddddduuuuu  -0.259                                 4.24
110/020/001  uuduuudduddd  -0.256                                 4.24
110/020/001  udduuuduuddd  -0.255                                 4.24
101/011/002  ududuudududd  -0.254                                 4.24
110/020/001  uudddddduuuu  -0.253                                 4.24
101/010/002  uduudddudduu  -0.253                                 4.24
110/020/001  uudduddduudu  -0.252                                 4.24
110/020/001  uudududuudud  -0.252                                 4.24
110/020/001  uudududdudud  -0.252                                 4.24
110/020/001  uddududuudud  -0.251                                 4.24
110/020/001  udddudduuudu  -0.249                                 4.24
200/010/001  uddududuudud  -0.248                                 4.24
100/010/001  uddudd        -0.196                                 4.23

The order that is called the lowest from here on, polymorph S2
uuuduudddudd in 101/010/002

The lowest order after its own relaxation in r²SCAN+U+D4, polymorph S2. A supercell has its own k-mesh, so this energy doesn't compare with the primitive cell's
state         atoms  volume (Å³ an atom)  space group  E (eV)         gap (eV)  moments (μB)
lowest order  96     12.376               P1           -205231.05103  4.238     Er |m| 2.96 to 2.97



Our DFT code, the run with spin–orbit coupling, polymorph S2. Fully relativistic potentials give this energy a zero of its own.
r²SCAN+U gives a shell that isn't half full too little orbital moment, in an f shell by several times, so its orbital and total moments here are unreliable
Magnetization: |M| = 0.0000 μB,  M = (-0.0000, -0.0000, +0.0000) μB
E sigma→0 (E₀):  -204956.713543 eV
--- Hubbard shell moments (per corrected site; Tr N in electrons; μ in μ_B) ---
  shell 0 (Er): Tr N=10.9972  μ_S=(+2.9022, -0.0001, -0.0000)  μ_L=(+0.9729, -0.0021, +0.0001)  μ=(+3.8751, -0.0022, +0.0001)
  shell 1 (Er): Tr N=10.9914  μ_S=(+2.9047, +0.0003, -0.0000)  μ_L=(+0.9715, +0.0067, -0.0002)  μ=(+3.8762, +0.0071, -0.0002)
  shell 2 (Er): Tr N=10.9957  μ_S=(+2.9038, +0.0001, -0.0001)  μ_L=(+0.9752, +0.0024, -0.0012)  μ=(+3.8790, +0.0025, -0.0013)
  shell 3 (Er): Tr N=10.9988  μ_S=(-2.9017, -0.0004, -0.0001)  μ_L=(-0.9704, -0.0070, -0.0014)  μ=(-3.8722, -0.0073, -0.0015)
  shell 4 (Er): Tr N=10.9904  μ_S=(-2.9055, -0.0004, -0.0001)  μ_L=(-0.9715, -0.0078, -0.0013)  μ=(-3.8770, -0.0082, -0.0014)
  (the other shells' lines are left out)

Our DFT code, high-frequency dielectric response in HSE06, polymorph S2
The run left the spins that it started with, so it sets no share of exact exchange, and the final method is HSE06+D4.

The calculations on polymorph S2 stopped here
The hybrid's relaxation didn't end.

### Limits

An order is the lowest only among the collinear ones that were tried, and on the one state of the open shells that they started from. Any temperature is for classical spins with fitted couplings. For an open f shell that isn't half filled, those leave out the shell's large anisotropy, and the temperature is no prediction.

## Charges and bonding of Er3Al4O4F13 in polymorph S2

Values are for ordering S2 (P1) alone. It stands for 100% of this polymorph's weight at 300 K, which includes any orderings that have no DFT of their own.

Bader's analysis divides space at the surfaces across which the electron density has no gradient, so that each nucleus has a basin. The basins were found in the density of all electrons, rebuilt from the projector-augmented waves, with the weights of Yu and Trinkle in critic2. The smooth valence density was then added up in them, since a grid can't resolve the cusps at the nuclei.

The cell has 48 atoms, and these vectors in Å, which fix the axes x, y and z and all fractional coordinates: a₁ = (5.0479, -0.0091, -0.0056); a₂ = (-1.0437, 9.7123, -0.0065); a₃ = (-2.3582, -0.8932, 11.8750). The 4f electrons of Er are kept in the core, so their levels, moments and transitions are left out. The density is that of r²SCAN+rVV10 in VASP at 600 eV, on a 4×2×2 mesh of k-points, and is tabulated on a grid of 90×180×216 points.

```
       N       E                     dE             d eps       ncg     rms          rms(c)
DAV:   1    -0.565380236863E+03   -0.56538E+03   -0.98846E+00  8984   0.204E+01    0.514E+00
DAV:   2    -0.565404626339E+03   -0.24389E-01   -0.11695E+00  9096   0.634E+00    0.371E+00
DAV:   3    -0.565398603952E+03    0.60224E-02   -0.41094E-01  9008   0.426E+00    0.158E+00
DAV:   4    -0.565385815315E+03    0.12789E-01   -0.67049E-02  9144   0.183E+00    0.801E-01
DAV:   5    -0.565384657234E+03    0.11581E-02   -0.20766E-02  9248   0.836E-01    0.231E-01
DAV:   6    -0.565384512798E+03    0.14444E-03   -0.19964E-03  9088   0.272E-01    0.161E-01
DAV:   7    -0.565384493477E+03    0.19321E-04   -0.15497E-04  7344   0.104E-01    0.943E-02
DAV:   8    -0.565384458565E+03    0.34912E-04   -0.21834E-04  7768   0.137E-01    0.140E-02
DAV:   9    -0.565384470680E+03   -0.12115E-04   -0.15320E-04  7640   0.701E-02    0.222E-02
DAV:  10    -0.565384466799E+03    0.38804E-05   -0.11259E-05  4032   0.443E-02
   1 F= -.56538447E+03 E0= -.56538447E+03  d E =-.154761E-19
```

This is critic2's table, with the atoms in order of atomic number. Volumes are in bohr³, each of 0.14818 Å³. The last column has the valence electrons in each basin, and the columns cp, ncp and mult, which label the sites, aren't used. Nor are Pop and Lap, the sums of the whole density and its Laplacian, which the cusps spoil.

```
* Integrated atomic properties
# Integrable properties 1 to 4
# Id   cp   ncp   Name  Z   mult     Volume            Pop             Lap          electrons
  1    1    1      O    8   --   8.57313554E+01  9.57787323E+00  7.50933419E-01  7.52720233E+00
  2    2    2      O    8   --   1.10113370E+02  9.63736988E+00 -2.13010131E-01  7.55099534E+00
  3    3    3      O    8   --   9.67932597E+01  9.55705178E+00  8.54831648E-02  7.54231588E+00
  4    4    4      O    8   --   8.37901795E+01  9.63105667E+00 -4.53830196E-01  7.52307087E+00
  5    5    5      O    8   --   8.77846100E+01  9.56621868E+00  2.12952937E-01  7.53147330E+00
  6    6    6      O    8   --   1.17469722E+02  9.59568818E+00  1.67655425E-01  7.57569696E+00
  7    7    7      O    8   --   8.77385117E+01  9.56853601E+00 -4.11529085E-01  7.52980072E+00
  8    8    8      O    8   --   9.45452041E+01  9.59860083E+00  1.56299894E-02  7.54453202E+00
  9    9    9      F    9   --   1.00110644E+02  9.97620941E+00 -1.26483030E-01  7.80836304E+00
  10   10   10     F    9   --   8.62234292E+01  9.81544468E+00 -7.03184918E-01  7.81889186E+00
  11   11   11     F    9   --   9.12938742E+01  9.83293573E+00 -1.89043440E-01  7.82504963E+00
  12   12   12     F    9   --   1.09625581E+02  9.81948357E+00  1.80026372E-01  7.82955192E+00
  13   13   13     F    9   --   1.02294307E+02  9.83492899E+00 -1.48117500E-01  7.84641775E+00
  14   14   14     F    9   --   9.76286334E+01  9.81529499E+00 -4.21273159E-02  7.80481005E+00
  15   15   15     F    9   --   9.11401372E+01  9.82569395E+00  1.33682216E-01  7.82531930E+00
  16   16   16     F    9   --   9.29106200E+01  9.81719464E+00  2.61505245E-01  7.81711340E+00
  17   17   17     F    9   --   1.09232870E+02  9.83620695E+00  4.56860120E-01  7.83271789E+00
  18   18   18     F    9   --   8.48877104E+01  9.86192070E+00  1.05096412E-02  7.80955542E+00
  19   19   19     F    9   --   8.63014243E+01  9.83073992E+00  3.02782445E-01  7.80827879E+00
  20   20   20     F    9   --   8.41147562E+01  9.82955496E+00 -1.46080182E-01  7.84892349E+00
  21   21   21     F    9   --   1.02715086E+02  9.91427299E+00  2.47619962E-02  7.82513652E+00
  22   22   22     F    9   --   1.01767809E+02  9.81468094E+00 -3.45827871E-02  7.82266990E+00
  23   23   23     F    9   --   9.04758068E+01  9.86321402E+00 -5.00914028E-01  7.83005411E+00
  24   24   24     F    9   --   8.92306969E+01  9.84431153E+00 -8.92144852E-02  7.81126061E+00
  25   25   25     F    9   --   1.12372112E+02  9.90416059E+00 -6.75016789E-02  7.82981321E+00
  26   26   26     F    9   --   1.01068997E+02  9.87765883E+00 -4.41341330E-02  7.84038514E+00
  27   27   27     F    9   --   8.41823431E+01  9.83318127E+00 -8.74839896E-02  7.81243873E+00
  28   28   28     F    9   --   9.17679848E+01  9.82413742E+00  1.42539761E-01  7.82316769E+00
  29   29   29     F    9   --   9.34908761E+01  9.82950372E+00 -8.30766250E-01  7.81376688E+00
  30   30   30     F    9   --   1.08857169E+02  9.87443122E+00  3.02894235E+00  7.83005322E+00
  31   31   31     F    9   --   8.94541815E+01  9.82445377E+00 -7.78063168E-03  7.83001559E+00
  32   32   32     F    9   --   8.52518572E+01  9.81783292E+00  1.95955933E-02  7.80630310E+00
  33   33   33     F    9   --   9.21302518E+01  9.85393051E+00  9.59401011E-01  7.85614097E+00
  34   34   34     F    9   --   9.14077276E+01  9.82560517E+00 -1.58687522E-02  7.83187819E+00
  35   35   35     Al   13  --   2.14398384E+01  1.02744164E+01 -3.94584686E-02  4.61566734E-01
  36   36   36     Al   13  --   2.39009632E+01  1.03540144E+01 -6.35102294E-02  4.74446248E-01
  37   37   37     Al   13  --   2.07689331E+01  1.04396349E+01  2.72557933E-01  4.33266198E-01
  38   38   38     Al   13  --   2.29282550E+01  1.04189873E+01 -2.93918457E-02  4.88209205E-01
  39   39   39     Al   13  --   2.30180697E+01  1.03551390E+01  3.23133473E-02  4.85385207E-01
  40   40   40     Al   13  --   2.40971976E+01  1.03367421E+01 -9.28820408E-02  4.77273028E-01
  41   41   41     Al   13  --   2.08293037E+01  1.03641623E+01  5.08050284E-01  4.32480199E-01
  42   42   42     Al   13  --   2.15635250E+01  1.09313387E+01  3.61916240E-01  4.68736309E-01
  43   43   43     Er   68  --   9.24093313E+01  6.32498590E+01 -6.20808509E-01  6.81457585E+00
  44   44   44     Er   68  --   8.41067742E+01  6.41694316E+01 -1.82441903E-01  6.69090881E+00
  45   45   45     Er   68  --   8.32948778E+01  6.44170344E+01  8.14775919E-02  6.76357233E+00
  46   46   46     Er   68  --   8.55505739E+01  8.11980629E+01 -2.76236322E+00  6.79402472E+00
  47   47   47     Er   68  --   8.38564340E+01  6.38165862E+01 -3.13922819E-02  6.68887370E+00
  48   48   48     Er   68  --   8.52796178E+01  6.29523199E+01 -7.56760564E-02  6.76351713E+00
------------------------------------------------------------------------------------------------
  Sum                            3.92694679E+03  8.16007108E+02 -1.05054854E-13  3.07999999E+02
```

critic2 took 16.3 s, reading the grids included, with 16 threads (Intel(R) Xeon(R) Processor).

The basins hold 308.000 of the cell's 308 valence electrons, and fill 581.91 of its 581.91 Å³. An atom's charge is the valence count that the calculation gives it, less the electrons N in its basin. Its radius is that of a sphere of the basin's volume.

| Site | Atoms | Fractional position | Valence | N | Charge (e) | Volume (Å³) | Radius (Å) |
| --- | --- | --- | --- | --- | --- | --- | --- |
| Er1 | 1 | 0.060 0.331 0.038 | 9 | 6.815 | +2.185 | 13.69 | 1.48 |
| Er2 | 1 | 0.657 0.233 0.466 | 9 | 6.691 | +2.309 | 12.46 | 1.44 |
| Er3 | 1 | 0.397 0.309 0.801 | 9 | 6.764 | +2.236 | 12.34 | 1.43 |
| Er4 | 1 | 0.011 0.827 0.032 | 9 | 6.794 | +2.206 | 12.68 | 1.45 |
| Er5 | 1 | 0.666 0.732 0.470 | 9 | 6.689 | +2.311 | 12.43 | 1.44 |
| Er6 | 1 | 0.441 0.808 0.795 | 9 | 6.763 | +2.237 | 12.64 | 1.44 |
| Al1 | 1 | 0.961 0.046 0.850 | 3 | 0.462 | +2.538 | 3.18 | 0.91 |
| Al2 | 1 | 0.664 0.456 0.234 | 3 | 0.474 | +2.526 | 3.54 | 0.95 |
| Al3 | 1 | 0.230 0.512 0.541 | 3 | 0.433 | +2.567 | 3.08 | 0.90 |
| Al4 | 1 | 0.475 0.048 0.994 | 3 | 0.488 | +2.512 | 3.40 | 0.93 |
| Al5 | 1 | 0.909 0.537 0.849 | 3 | 0.485 | +2.515 | 3.41 | 0.93 |
| Al6 | 1 | 0.618 0.956 0.233 | 3 | 0.477 | +2.523 | 3.57 | 0.95 |
| Al7 | 1 | 0.232 0.008 0.533 | 3 | 0.432 | +2.567 | 3.09 | 0.90 |
| Al8 | 1 | 0.533 0.555 0.995 | 3 | 0.469 | +2.531 | 3.20 | 0.91 |
| O1 | 1 | 0.209 0.925 0.893 | 6 | 7.527 | -1.527 | 12.70 | 1.45 |
| O2 | 1 | 0.433 0.462 0.111 | 6 | 7.551 | -1.551 | 16.32 | 1.57 |
| O3 | 1 | 0.238 0.175 0.951 | 6 | 7.542 | -1.542 | 14.34 | 1.51 |
| O4 | 1 | 0.732 0.428 0.944 | 6 | 7.523 | -1.523 | 12.42 | 1.44 |
| O5 | 1 | 0.215 0.459 0.899 | 6 | 7.532 | -1.532 | 13.01 | 1.46 |
| O6 | 1 | 0.383 0.970 0.113 | 6 | 7.576 | -1.576 | 17.41 | 1.61 |
| O7 | 1 | 0.735 0.959 0.943 | 6 | 7.530 | -1.530 | 13.00 | 1.46 |
| O8 | 1 | 0.709 0.668 0.893 | 6 | 7.545 | -1.545 | 14.01 | 1.50 |
| F1 | 1 | 0.289 0.094 0.408 | 7 | 7.808 | -0.808 | 14.83 | 1.52 |
| F2 | 1 | 0.508 0.419 0.520 | 7 | 7.819 | -0.819 | 12.78 | 1.45 |
| F3 | 1 | 0.723 0.430 0.734 | 7 | 7.825 | -0.825 | 13.53 | 1.48 |
| F4 | 1 | 0.518 0.331 0.304 | 7 | 7.830 | -0.830 | 16.24 | 1.57 |
| F5 | 1 | 0.741 0.175 0.075 | 7 | 7.846 | -0.846 | 15.16 | 1.54 |
| F6 | 1 | 0.284 0.604 0.420 | 7 | 7.805 | -0.805 | 14.47 | 1.51 |
| F7 | 1 | 0.194 0.417 0.659 | 7 | 7.825 | -0.825 | 13.51 | 1.48 |
| F8 | 1 | 0.997 0.382 0.451 | 7 | 7.817 | -0.817 | 13.77 | 1.49 |
| F9 | 1 | 0.958 0.404 0.206 | 7 | 7.833 | -0.833 | 16.19 | 1.57 |
| F10 | 1 | 0.092 0.139 0.745 | 7 | 7.810 | -0.810 | 12.58 | 1.44 |
| F11 | 1 | 0.965 0.614 0.555 | 7 | 7.808 | -0.808 | 12.79 | 1.45 |
| F12 | 1 | 0.716 0.175 0.845 | 7 | 7.849 | -0.849 | 12.46 | 1.44 |
| F13 | 1 | 0.731 0.100 0.320 | 7 | 7.825 | -0.825 | 15.22 | 1.54 |
| F14 | 1 | 0.736 0.598 0.327 | 7 | 7.823 | -0.823 | 15.08 | 1.53 |
| F15 | 1 | 0.208 0.911 0.651 | 7 | 7.830 | -0.830 | 13.41 | 1.47 |
| F16 | 1 | 0.756 0.931 0.737 | 7 | 7.811 | -0.811 | 13.22 | 1.47 |
| F17 | 1 | 0.500 0.826 0.306 | 7 | 7.830 | -0.830 | 16.65 | 1.58 |
| F18 | 1 | 0.826 0.644 0.103 | 7 | 7.840 | -0.840 | 14.98 | 1.53 |
| F19 | 1 | 0.517 0.917 0.517 | 7 | 7.812 | -0.812 | 12.47 | 1.44 |
| F20 | 1 | 0.470 0.156 0.609 | 7 | 7.823 | -0.823 | 13.60 | 1.48 |
| F21 | 1 | 0.001 0.875 0.443 | 7 | 7.814 | -0.814 | 13.85 | 1.49 |
| F22 | 1 | 0.900 0.907 0.191 | 7 | 7.830 | -0.830 | 16.13 | 1.57 |
| F23 | 1 | 0.083 0.657 0.775 | 7 | 7.830 | -0.830 | 13.26 | 1.47 |
| F24 | 1 | 0.960 0.109 0.537 | 7 | 7.806 | -0.806 | 12.63 | 1.44 |
| F25 | 1 | 0.330 0.696 0.010 | 7 | 7.856 | -0.856 | 13.65 | 1.48 |
| F26 | 1 | 0.477 0.658 0.623 | 7 | 7.832 | -0.832 | 13.55 | 1.48 |

For an error bar the charges were found again in r²SCAN with lighter settings: 500 eV, a 2×1×1 mesh, a grid of 72×144×180 points and no rVV10.

```
* Integrated atomic properties
# Integrable properties 1 to 4
# Id   cp   ncp   Name  Z   mult     Volume            Pop             Lap          electrons
  1    1    1      O    8   --   8.56280199E+01  9.59573765E+00 -7.43985018E-01  7.52667784E+00
  2    2    2      O    8   --   1.10045483E+02  9.59821036E+00 -1.32781568E-01  7.54980767E+00
  3    3    3      O    8   --   9.65778359E+01  9.63679635E+00  4.02167448E-03  7.54176992E+00
  4    4    4      O    8   --   8.37011649E+01  9.55392319E+00  4.09693890E-02  7.52268036E+00
  5    5    5      O    8   --   8.76513917E+01  9.55654569E+00 -1.14829627E-01  7.53118885E+00
  6    6    6      O    8   --   1.17470462E+02  9.57345536E+00  6.19067837E-01  7.57502487E+00
  7    7    7      O    8   --   8.75945451E+01  9.64309899E+00 -3.20239007E-01  7.52924640E+00
  8    8    8      O    8   --   9.44148835E+01  9.61379202E+00 -1.01795595E-01  7.54456200E+00
  9    9    9      F    9   --   9.98263068E+01  9.76911773E+00 -9.52436582E-02  7.80852668E+00
  10   10   10     F    9   --   8.61675326E+01  9.76195757E+00  6.34266634E-01  7.81891944E+00
  11   11   11     F    9   --   9.11968349E+01  1.00062678E+01 -9.16638334E-02  7.82492435E+00
  12   12   12     F    9   --   1.09510339E+02  9.78950616E+00 -9.48351784E-02  7.82880215E+00
  13   13   13     F    9   --   1.02426647E+02  9.81981098E+00  1.01859848E-01  7.84617365E+00
  14   14   14     F    9   --   9.72226509E+01  9.78136581E+00  4.93525564E-03  7.80462956E+00
  15   15   15     F    9   --   9.11553683E+01  9.93110770E+00 -1.85927374E-01  7.82586136E+00
  16   16   16     F    9   --   9.26605981E+01  9.93588269E+00 -4.67979514E-02  7.81583889E+00
  17   17   17     F    9   --   1.09416048E+02  1.00882395E+01 -7.27264680E-01  7.83224579E+00
  18   18   18     F    9   --   8.49356100E+01  9.85681494E+00 -2.76089359E-01  7.81030497E+00
  19   19   19     F    9   --   8.61951726E+01  9.76935790E+00 -1.92188901E-01  7.80794223E+00
  20   20   20     F    9   --   8.39550285E+01  9.84970160E+00  4.90460662E-02  7.84725816E+00
  21   21   21     F    9   --   1.02831774E+02  9.76808851E+00  5.24179953E-02  7.82400596E+00
  22   22   22     F    9   --   1.01903291E+02  1.00802137E+01  5.70409656E-03  7.82163728E+00
  23   23   23     F    9   --   9.05340293E+01  9.95641621E+00 -1.35720516E-01  7.83076272E+00
  24   24   24     F    9   --   8.90473341E+01  9.78687011E+00 -2.72248393E-03  7.81096127E+00
  25   25   25     F    9   --   1.12122758E+02  1.02946568E+01 -2.37949899E-01  7.82859826E+00
  26   26   26     F    9   --   1.00991732E+02  9.79041711E+00  1.15712097E-01  7.84011574E+00
  27   27   27     F    9   --   8.42174808E+01  9.94227008E+00  2.83806564E-01  7.81271482E+00
  28   28   28     F    9   --   9.18350519E+01  9.79891290E+00  9.05018510E-02  7.82350109E+00
  29   29   29     F    9   --   9.32455587E+01  9.99948431E+00  4.44394498E-01  7.81285814E+00
  30   30   30     F    9   --   1.09169835E+02  9.82487885E+00  6.08190466E-01  7.82989457E+00
  31   31   31     F    9   --   8.94264166E+01  9.81058438E+00  5.09722471E-02  7.82991422E+00
  32   32   32     F    9   --   8.51546307E+01  9.82508995E+00 -3.41004050E-02  7.80607263E+00
  33   33   33     F    9   --   9.18553205E+01  9.88338774E+00  1.37012167E+00  7.85449419E+00
  34   34   34     F    9   --   9.14792946E+01  9.84394279E+00  7.41669139E-02  7.83222699E+00
  35   35   35     Al   13  --   2.15392412E+01  1.04848447E+01  1.32258594E-01  4.63255994E-01
  36   36   36     Al   13  --   2.41873897E+01  1.06218363E+01  7.74666465E-01  4.78687998E-01
  37   37   37     Al   13  --   2.08381335E+01  1.01215868E+01 -1.10316517E-01  4.33891514E-01
  38   38   38     Al   13  --   2.30507924E+01  1.07851271E+01 -4.85845319E-01  4.90815487E-01
  39   39   39     Al   13  --   2.31064789E+01  1.01983251E+01  5.71115423E-02  4.87173121E-01
  40   40   40     Al   13  --   2.43534929E+01  1.02214161E+01  1.29471759E-01  4.81214961E-01
  41   41   41     Al   13  --   2.08856807E+01  1.04715047E+01 -9.54975760E-02  4.32898103E-01
  42   42   42     Al   13  --   2.16822600E+01  1.04505249E+01  1.37413591E-01  4.71010506E-01
  43   43   43     Er   68  --   9.25960971E+01  6.37477949E+01 -1.96108592E-01  6.81453543E+00
  44   44   44     Er   68  --   8.42980935E+01  6.17002864E+01 -1.68985246E-01  6.68891818E+00
  45   45   45     Er   68  --   8.34913272E+01  6.09719582E+01  6.77695122E-02  6.76290829E+00
  46   46   46     Er   68  --   8.57180780E+01  6.87184494E+01 -1.16766469E+00  6.79338613E+00
  47   47   47     Er   68  --   8.40018647E+01  6.22393888E+01 -6.03439075E-02  6.68719913E+00
  48   48   48     Er   68  --   8.56314307E+01  6.30954213E+01 -2.99496649E-02  6.76395897E+00
------------------------------------------------------------------------------------------------
  Sum                            3.92694679E+03  7.97564368E+02  4.50085455E-12  3.07999997E+02
```

critic2 took 6.7 s, reading the grids included, with 16 threads (AMD EPYC).

Then they were found with those settings in the hybrid HSE06.

```
       N       E                     dE             d eps       ncg     rms          rms(c)
DAV:   1    -0.386249815880E+03   -0.38625E+03   -0.40804E+00  1120   0.937E+00    0.937E+00
DAV:   2    -0.386314814422E+03   -0.64999E-01   -0.58670E-01  1384   0.480E+00    0.125E+01
DAV:   3    -0.386309445000E+03    0.53694E-02   -0.57033E-02  1392   0.116E+00    0.113E+01
DAV:   4    -0.386303784290E+03    0.56607E-02   -0.80006E-03   792   0.638E-01    0.906E+00
DAV:   5    -0.386301175962E+03    0.26083E-02   -0.83092E-03  1000   0.464E-01    0.701E+00
DAV:   6    -0.386299945936E+03    0.12300E-02   -0.23127E-03   624   0.350E-01    0.536E+00
DAV:   7    -0.386299269081E+03    0.67686E-03   -0.95450E-04   496   0.304E-01    0.404E+00
DAV:   8    -0.386298929378E+03    0.33970E-03   -0.79389E-04   448   0.345E-01    0.304E+00
DAV:   9    -0.386298793454E+03    0.13592E-03   -0.97213E-04   448   0.287E-01    0.230E+00
DAV:  10    -0.386298783769E+03    0.96853E-05   -0.10528E-03   480   0.353E-01    0.174E+00
DAV:  11    -0.386298829336E+03   -0.45567E-04   -0.10026E-03   416   0.284E-01    0.132E+00
DAV:  12    -0.386298883704E+03   -0.54368E-04   -0.73688E-04   400   0.312E-01    0.995E-01
DAV:  13    -0.386298939272E+03   -0.55568E-04   -0.66201E-04   400   0.266E-01    0.759E-01
DAV:  14    -0.386298990426E+03   -0.51154E-04   -0.54499E-04   400   0.258E-01
   1 F= -.38629899E+03 E0= -.38629899E+03  d E =-.969202E-13
```

```
* Integrated atomic properties
# Integrable properties 1 to 4
# Id   cp   ncp   Name  Z   mult     Volume            Pop             Lap          electrons
  1    1    1      O    8   --   8.55896944E+01  9.59722940E+00 -7.82959425E-01  7.52775420E+00
  2    2    2      O    8   --   1.09894658E+02  9.59641553E+00 -9.83046375E-02  7.54814878E+00
  3    3    3      O    8   --   9.64455989E+01  9.63707103E+00  3.15646762E-02  7.54169617E+00
  4    4    4      O    8   --   8.36764477E+01  9.55563102E+00  2.43508419E-02  7.52400665E+00
  5    5    5      O    8   --   8.75833196E+01  9.55706041E+00 -9.78628605E-02  7.53131472E+00
  6    6    6      O    8   --   1.17362118E+02  9.57037768E+00  5.92950373E-01  7.57215995E+00
  7    7    7      O    8   --   8.75366687E+01  9.64386546E+00 -3.36092798E-01  7.52966937E+00
  8    8    8      O    8   --   9.43711837E+01  9.61411337E+00 -1.15512442E-01  7.54451620E+00
  9    9    9      F    9   --   9.99814440E+01  9.77230871E+00 -1.01323436E-01  7.81230174E+00
  10   10   10     F    9   --   8.61267705E+01  9.76401685E+00  6.04416396E-01  7.82125751E+00
  11   11   11     F    9   --   9.12469400E+01  1.00082020E+01 -9.46165279E-02  7.82650089E+00
  12   12   12     F    9   --   1.09659223E+02  9.79024930E+00 -8.03289418E-02  7.83033473E+00
  13   13   13     F    9   --   1.02528328E+02  9.82260097E+00  9.37233991E-02  7.84879950E+00
  14   14   14     F    9   --   9.73425655E+01  9.78429750E+00  4.40733251E-03  7.80811884E+00
  15   15   15     F    9   --   9.11950290E+01  9.93315373E+00 -1.74523768E-01  7.82778341E+00
  16   16   16     F    9   --   9.27077565E+01  9.93790138E+00 -3.82966822E-02  7.81846666E+00
  17   17   17     F    9   --   1.09381857E+02  1.00884514E+01 -7.22070874E-01  7.83299626E+00
  18   18   18     F    9   --   8.49588859E+01  9.86021551E+00 -2.72906983E-01  7.81320561E+00
  19   19   19     F    9   --   8.61923339E+01  9.77166375E+00 -1.87242371E-01  7.81045366E+00
  20   20   20     F    9   --   8.39741901E+01  9.85280159E+00  5.24332411E-02  7.84980007E+00
  21   21   21     F    9   --   1.02779750E+02  9.76806809E+00  3.74081261E-02  7.82468696E+00
  22   22   22     F    9   --   1.01821558E+02  1.00802935E+01 -2.32973317E-03  7.82250589E+00
  23   23   23     F    9   --   9.05542823E+01  9.95840908E+00 -1.56718811E-01  7.83256437E+00
  24   24   24     F    9   --   8.91120802E+01  9.79028658E+00  1.63593390E-02  7.81385101E+00
  25   25   25     F    9   --   1.12285712E+02  1.02948723E+01 -2.36889173E-01  7.82971300E+00
  26   26   26     F    9   --   1.01111909E+02  9.79418608E+00  1.08783762E-01  7.84359853E+00
  27   27   27     F    9   --   8.41944930E+01  9.94460505E+00  2.87821576E-01  7.81532719E+00
  28   28   28     F    9   --   9.19105604E+01  9.80201185E+00  1.07502887E-01  7.82658878E+00
  29   29   29     F    9   --   9.32873011E+01  1.00017603E+01  4.37050668E-01  7.81571287E+00
  30   30   30     F    9   --   1.09172918E+02  9.82568708E+00  5.96947619E-01  7.83104197E+00
  31   31   31     F    9   --   8.94527904E+01  9.81313281E+00  3.76822106E-02  7.83196924E+00
  32   32   32     F    9   --   8.51255857E+01  9.82726961E+00 -2.49855160E-02  7.80846282E+00
  33   33   33     F    9   --   9.19239846E+01  9.88655540E+00  1.38442027E+00  7.85719905E+00
  34   34   34     F    9   --   9.15414803E+01  9.84678007E+00  9.19331660E-02  7.83511098E+00
  35   35   35     Al   13  --   2.16173820E+01  1.04945588E+01  1.26524287E-01  4.72441244E-01
  36   36   36     Al   13  --   2.42350294E+01  1.06283342E+01  7.78131760E-01  4.84911313E-01
  37   37   37     Al   13  --   2.08884044E+01  1.01289921E+01 -1.07874300E-01  4.40986344E-01
  38   38   38     Al   13  --   2.31423505E+01  1.07953625E+01 -4.79334811E-01  5.00529236E-01
  39   39   39     Al   13  --   2.31841698E+01  1.02074526E+01  5.67191451E-02  4.95804771E-01
  40   40   40     Al   13  --   2.44039555E+01  1.02280367E+01  1.31210442E-01  4.87561669E-01
  41   41   41     Al   13  --   2.09349356E+01  1.04788818E+01 -8.90440835E-02  4.39954838E-01
  42   42   42     Al   13  --   2.17695596E+01  1.04611013E+01  1.35788085E-01  4.81050480E-01
  43   43   43     Er   68  --   9.24180597E+01  6.37277307E+01 -2.15609713E-01  6.79469673E+00
  44   44   44     Er   68  --   8.41262534E+01  6.16786783E+01 -1.68355989E-01  6.66811919E+00
  45   45   45     Er   68  --   8.33397056E+01  6.09514746E+01  6.46606632E-02  6.74246397E+00
  46   46   46     Er   68  --   8.55529759E+01  6.86993986E+01 -1.16845623E+00  6.77461158E+00
  47   47   47     Er   68  --   8.38407695E+01  6.22175562E+01 -4.20306332E-02  6.66617303E+00
  48   48   48     Er   68  --   8.54638247E+01  6.30744319E+01 -9.11952276E-03  6.74307485E+00
------------------------------------------------------------------------------------------------
  Sum                            3.92694679E+03  7.97563535E+02 -1.26540133E-11  3.07999997E+02
```

The error bar is the root of the sum of the squares of the two changes in each element's mean. It covers the settings and the choice between these two functionals, and not the choice of how to divide space.

| Element | First run (e) | Lighter settings (e) | HSE06 (e) | ± |
| --- | --- | --- | --- | --- |
| Er | +2.247 | +2.248 | +2.268 | 0.020 |
| Al | +2.535 | +2.533 | +2.525 | 0.008 |
| O | -1.541 | -1.540 | -1.540 | 0.001 |
| F | -0.825 | -0.824 | -0.826 | 0.002 |

Hirshfeld's rule divides space otherwise. It shares the density at each point among the atoms in proportion to their free, neutral densities, and usually gives smaller charges. Here it was applied to the smooth valence density of the first run.

```
* Integrated atomic properties
# Integrable properties 1 to 4
# Id   cp   ncp   Name  Z   mult     Volume            Pop             Lap          electrons
  1    1    1      O    8   --   4.98819348E+01  8.41488691E+00 -2.83616972E+00  6.34607146E+00
  2    2    2      O    8   --   5.65417099E+01  8.45965152E+00 -2.74230508E+00  6.35040644E+00
  3    3    3      O    8   --   5.25420039E+01  8.37820519E+00 -2.85743204E+00  6.34834240E+00
  4    4    4      O    8   --   4.91208204E+01  8.47324737E+00 -2.83581336E+00  6.34596180E+00
  5    5    5      O    8   --   4.98663526E+01  8.38787668E+00 -2.88304217E+00  6.33574204E+00
  6    6    6      O    8   --   5.79142110E+01  8.38560199E+00 -2.77300255E+00  6.34311695E+00
  7    7    7      O    8   --   4.99479288E+01  8.39840860E+00 -2.85422734E+00  6.34271475E+00
  8    8    8      O    8   --   5.22585130E+01  8.42131334E+00 -2.85269192E+00  6.35294606E+00
  9    9    9      F    9   --   6.38902925E+01  9.37996990E+00 -2.33006854E+00  7.20214371E+00
  10   10   10     F    9   --   5.67102264E+01  9.19527430E+00 -2.44026655E+00  7.18723094E+00
  11   11   11     F    9   --   5.85834680E+01  9.18133064E+00 -2.48897447E+00  7.16246069E+00
  12   12   12     F    9   --   6.43541734E+01  9.17186614E+00 -2.44193690E+00  7.16948536E+00
  13   13   13     F    9   --   6.02119084E+01  9.17630239E+00 -2.57824290E+00  7.17830582E+00
  14   14   14     F    9   --   6.34066586E+01  9.21675559E+00 -2.32487974E+00  7.19551002E+00
  15   15   15     F    9   --   5.78145276E+01  9.19088809E+00 -2.48395810E+00  7.17946532E+00
  16   16   16     F    9   --   5.95134502E+01  9.19743473E+00 -2.45129336E+00  7.18596766E+00
  17   17   17     F    9   --   6.56160656E+01  9.18238692E+00 -2.44344369E+00  7.16671512E+00
  18   18   18     F    9   --   5.59793586E+01  9.24063162E+00 -2.44779792E+00  7.17648094E+00
  19   19   19     F    9   --   5.74063602E+01  9.21844596E+00 -2.40750237E+00  7.18345837E+00
  20   20   20     F    9   --   5.29215492E+01  9.13968803E+00 -2.75958650E+00  7.14917619E+00
  21   21   21     F    9   --   6.24779493E+01  9.26522910E+00 -2.43781364E+00  7.16242504E+00
  22   22   22     F    9   --   6.19012780E+01  9.16626715E+00 -2.45018867E+00  7.16042533E+00
  23   23   23     F    9   --   5.78530683E+01  9.23059432E+00 -2.46602310E+00  7.18728364E+00
  24   24   24     F    9   --   5.83758047E+01  9.21987573E+00 -2.45038850E+00  7.17616031E+00
  25   25   25     F    9   --   6.56060782E+01  9.25205384E+00 -2.44023207E+00  7.16511227E+00
  26   26   26     F    9   --   6.07698686E+01  9.22913918E+00 -2.56738920E+00  7.18357474E+00
  27   27   27     F    9   --   5.59233579E+01  9.21697121E+00 -2.44129985E+00  7.18412036E+00
  28   28   28     F    9   --   5.92494237E+01  9.19605334E+00 -2.47275638E+00  7.18771548E+00
  29   29   29     F    9   --   6.02852346E+01  9.21439610E+00 -2.42971331E+00  7.18744155E+00
  30   30   30     F    9   --   6.44684107E+01  9.21544105E+00 -2.48549685E+00  7.15787348E+00
  31   31   31     F    9   --   5.70590457E+01  9.17222232E+00 -2.54789903E+00  7.16585829E+00
  32   32   32     F    9   --   5.67596504E+01  9.20939949E+00 -2.39194782E+00  7.18509803E+00
  33   33   33     F    9   --   5.52599584E+01  9.16006425E+00 -2.74964435E+00  7.15259237E+00
  34   34   34     F    9   --   5.82686367E+01  9.18433514E+00 -2.54099602E+00  7.18434585E+00
  35   35   35     Al   13  --   9.48350539E+01  1.24544266E+01  6.54405462E+00  2.66292305E+00
  36   36   36     Al   13  --   1.41495832E+02  1.23786317E+01  6.49185213E+00  2.53362308E+00
  37   37   37     Al   13  --   1.08653040E+02  1.26117773E+01  7.98912352E+00  2.63465097E+00
  38   38   38     Al   13  --   1.01472076E+02  1.25553485E+01  5.59998775E+00  2.64629009E+00
  39   39   39     Al   13  --   1.00843486E+02  1.24798503E+01  6.05742985E+00  2.63303635E+00
  40   40   40     Al   13  --   1.45311856E+02  1.23460220E+01  6.38131889E+00  2.52202558E+00
  41   41   41     Al   13  --   1.08417180E+02  1.25384017E+01  8.02647209E+00  2.63565249E+00
  42   42   42     Al   13  --   9.50122976E+01  1.31155736E+01  6.07484287E+00  2.67335771E+00
  43   43   43     Er   68  --   1.83439153E+02  6.46806793E+01  4.73291919E+00  8.28226187E+00
  44   44   44     Er   68  --   1.90855289E+02  6.57084896E+01  6.59885977E+00  8.26828100E+00
  45   45   45     Er   68  --   1.60796083E+02  6.59204032E+01  5.56439859E+00  8.30265557E+00
  46   46   46     Er   68  --   1.74235709E+02  8.26658288E+01  4.96072507E+00  8.29870066E+00
  47   47   47     Er   68  --   1.88366534E+02  6.53564045E+01  6.60255289E+00  8.26672346E+00
  48   48   48     Er   68  --   1.64473925E+02  6.44530625E+01  5.47988679E+00  8.29808881E+00
------------------------------------------------------------------------------------------------
  Sum                            3.92694679E+03  8.16007108E+02  4.58762095E-09  3.07999999E+02
```

critic2 took 39.7 s, reading the grids included, with 16 threads (Intel(R) Xeon(R) Processor).

| Element | Valence | Mean N | Hirshfeld charge (e) | Bader charge (e) |
| --- | --- | --- | --- | --- |
| Er | 9 | 8.286 | +0.714 | +2.247 |
| Al | 3 | 2.618 | +0.382 | +2.535 |
| O | 6 | 6.346 | -0.346 | -1.541 |
| F | 7 | 7.176 | -0.176 | -0.825 |

The nominal charges are oxidation states that were assumed with the composition, and not calculated, so they need not be this structure's. Against them the mean Bader charges are Er +2.25 for +3 (75%), Al +2.53 for +3 (84%), O -1.54 for -2 (77%) and F -0.82 for -1 (82%).

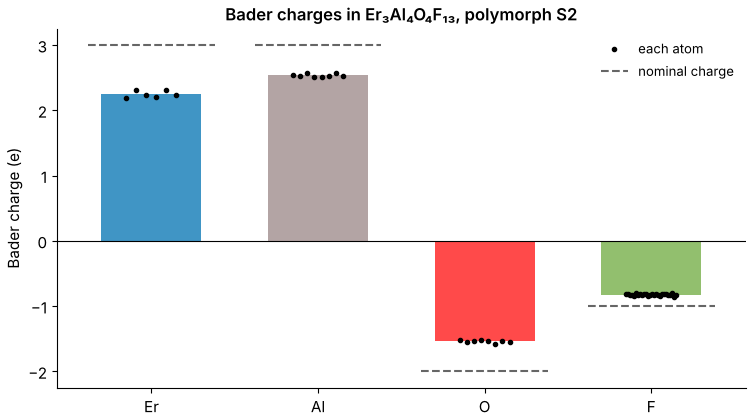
The Bader charge of each atom (dots) and each element's mean (bars), with the assumed nominal charges (dashed).

Neighbours are pairs with no third atom in the sphere that they span, and within 1.2 times either atom's nearest distance, with each distance scaled by the two covalent radii. A contact with under a fifth of the density of the densest one between the same elements is left out, as is one whose line dips twice. Along each pair's straight line the density of all electrons was interpolated, and its least value found. That lies close to the bond critical point of an unbent bond. It is low where closed shells touch, and higher where electrons are shared. Its place divides the distance into two radii.

| Pair | Distance (Å) | In the cell | Least density (e/Å³) | First radius (Å) | Second radius (Å) |
| --- | --- | --- | --- | --- | --- |
| Al2–O2 | 1.709 | 1 | 0.774 | 0.73 | 0.97 |
| Al6–O6 | 1.711 | 1 | 0.767 | 0.74 | 0.98 |
| Al4–O6 | 1.792 | 1 | 0.612 | 0.75 | 1.04 |
| Al5–O5 | 1.811 | 1 | 0.594 | 0.76 | 1.05 |
| Al5–O8 | 1.832 | 1 | 0.567 | 0.77 | 1.06 |
| Al4–O7 | 1.833 | 1 | 0.559 | 0.77 | 1.06 |
| Al4–O3 | 1.835 | 1 | 0.558 | 0.77 | 1.06 |
| Al1–O1 | 1.837 | 1 | 0.554 | 0.77 | 1.07 |
| Al8–O4 | 1.837 | 1 | 0.550 | 0.77 | 1.07 |
| Al8–O2 | 1.841 | 1 | 0.541 | 0.77 | 1.07 |
| Al5–O4 | 1.895 | 1 | 0.480 | 0.78 | 1.12 |
| Al4–O1 | 1.897 | 1 | 0.478 | 0.78 | 1.12 |
| Al8–O5 | 1.908 | 1 | 0.455 | 0.78 | 1.13 |
| Al1–O7 | 1.917 | 1 | 0.450 | 0.79 | 1.13 |
| Al1–O3 | 1.955 | 1 | 0.416 | 0.80 | 1.15 |
| Al8–O8 | 1.976 | 1 | 0.396 | 0.81 | 1.17 |
| Al6–F13 | 1.690 | 1 | 0.699 | 0.73 | 0.96 |
| Al2–F14 | 1.699 | 1 | 0.679 | 0.73 | 0.97 |
| Al6–F17 | 1.700 | 1 | 0.684 | 0.73 | 0.97 |
| Al2–F9 | 1.707 | 1 | 0.671 | 0.73 | 0.97 |
| Al6–F22 | 1.709 | 1 | 0.661 | 0.73 | 0.97 |
| Al2–F4 | 1.716 | 1 | 0.649 | 0.74 | 0.98 |
| Al5–F3 | 1.742 | 1 | 0.607 | 0.75 | 0.99 |
| Al5–F23 | 1.773 | 1 | 0.544 | 0.76 | 1.01 |
| Al3–F7 | 1.781 | 1 | 0.536 | 0.77 | 1.02 |
| Al7–F24 | 1.782 | 1 | 0.530 | 0.77 | 1.02 |
| Al7–F15 | 1.782 | 1 | 0.539 | 0.77 | 1.02 |
| Al3–F11 | 1.785 | 1 | 0.528 | 0.77 | 1.02 |
| Al3–F8 | 1.795 | 1 | 0.513 | 0.77 | 1.02 |
| Al1–F10 | 1.798 | 1 | 0.513 | 0.77 | 1.02 |
| Al3–F2 | 1.799 | 1 | 0.506 | 0.77 | 1.03 |
| Al7–F21 | 1.804 | 1 | 0.500 | 0.78 | 1.03 |
| Al1–F16 | 1.808 | 1 | 0.500 | 0.78 | 1.03 |
| Al7–F19 | 1.809 | 1 | 0.490 | 0.78 | 1.03 |
| Al3–F6 | 1.812 | 1 | 0.500 | 0.78 | 1.03 |
| Al4–F5 | 1.813 | 1 | 0.487 | 0.78 | 1.03 |
| Al7–F1 | 1.830 | 1 | 0.475 | 0.79 | 1.04 |
| Al8–F25 | 1.831 | 1 | 0.455 | 0.79 | 1.04 |
| Al1–F12 | 1.849 | 1 | 0.432 | 0.80 | 1.05 |
| Al7–F20 | 1.857 | 1 | 0.441 | 0.78 | 1.08 |
| Al8–F18 | 1.871 | 1 | 0.419 | 0.79 | 1.09 |
| Al3–F26 | 1.888 | 1 | 0.401 | 0.79 | 1.10 |
| Er1–O4 | 2.156 | 1 | 0.599 | 1.14 | 1.01 |
| Er1–O2 | 2.163 | 1 | 0.584 | 1.15 | 1.02 |
| Er4–O7 | 2.176 | 1 | 0.572 | 1.15 | 1.02 |
| Er1–O3 | 2.183 | 1 | 0.560 | 1.16 | 1.03 |
| Er6–O1 | 2.187 | 1 | 0.558 | 1.16 | 1.03 |
| Er3–O5 | 2.220 | 1 | 0.514 | 1.18 | 1.04 |
| Er4–O6 | 2.242 | 1 | 0.485 | 1.19 | 1.05 |
| Er6–O8 | 2.252 | 1 | 0.477 | 1.17 | 1.08 |
| Er3–O4 | 2.327 | 1 | 0.402 | 1.21 | 1.12 |
| Er4–O1 | 2.328 | 1 | 0.402 | 1.21 | 1.12 |
| Er1–O5 | 2.361 | 1 | 0.373 | 1.23 | 1.13 |
| Er4–O8 | 2.408 | 1 | 0.334 | 1.25 | 1.16 |
| Er6–O7 | 2.414 | 1 | 0.329 | 1.26 | 1.16 |
| Er3–O3 | 2.510 | 1 | 0.260 | 1.31 | 1.20 |
| Er5–F19 | 2.126 | 1 | 0.552 | 1.15 | 0.98 |
| Er3–F10 | 2.127 | 1 | 0.566 | 1.13 | 1.00 |
| Er2–F24 | 2.130 | 1 | 0.543 | 1.15 | 0.98 |
| Er5–F11 | 2.134 | 1 | 0.540 | 1.15 | 0.98 |
| Er5–F6 | 2.140 | 1 | 0.551 | 1.13 | 1.01 |
| Er6–F16 | 2.142 | 1 | 0.546 | 1.14 | 1.01 |
| Er2–F1 | 2.151 | 1 | 0.539 | 1.14 | 1.01 |
| Er5–F21 | 2.157 | 1 | 0.518 | 1.14 | 1.01 |
| Er2–F2 | 2.162 | 1 | 0.501 | 1.17 | 0.99 |
| Er2–F8 | 2.168 | 1 | 0.501 | 1.15 | 1.02 |
| Er6–F23 | 2.170 | 1 | 0.492 | 1.17 | 1.00 |
| Er3–F12 | 2.191 | 1 | 0.459 | 1.16 | 1.03 |
| Er3–F7 | 2.204 | 1 | 0.449 | 1.17 | 1.04 |
| Er4–F25 | 2.207 | 1 | 0.442 | 1.19 | 1.02 |
| Er4–F18 | 2.212 | 1 | 0.454 | 1.17 | 1.04 |
| Er1–F5 | 2.225 | 1 | 0.432 | 1.18 | 1.05 |
| Er3–F3 | 2.225 | 1 | 0.439 | 1.18 | 1.05 |
| Er5–F14 | 2.226 | 1 | 0.415 | 1.18 | 1.05 |
| Er4–F22 | 2.230 | 1 | 0.415 | 1.18 | 1.05 |
| Er6–F15 | 2.249 | 1 | 0.403 | 1.19 | 1.06 |
| Er2–F4 | 2.251 | 1 | 0.396 | 1.19 | 1.06 |
| Er2–F13 | 2.252 | 1 | 0.388 | 1.19 | 1.06 |
| Er2–F20 | 2.260 | 1 | 0.404 | 1.20 | 1.06 |
| Er1–F9 | 2.286 | 1 | 0.362 | 1.21 | 1.07 |
| Er5–F17 | 2.288 | 1 | 0.357 | 1.21 | 1.08 |
| Er5–F26 | 2.362 | 1 | 0.308 | 1.25 | 1.11 |
| Er6–F26 | 2.536 | 1 | 0.189 | 1.34 | 1.19 |

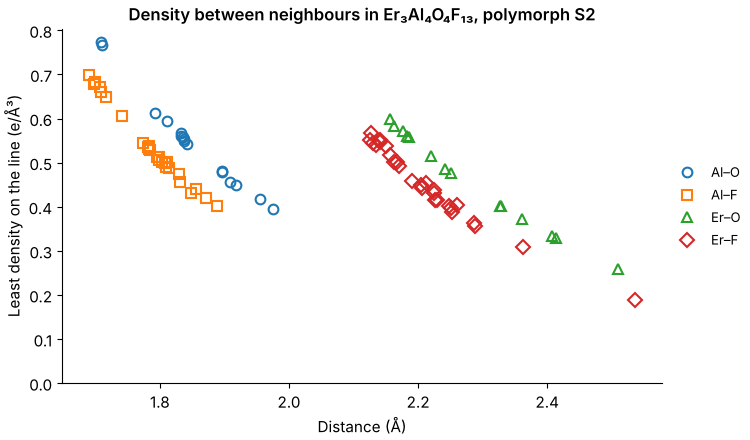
The least electron density on the straight line between each pair of neighbours, against their distance.

This is the density in e/Å³ along the densest contact of each pair of elements, against the share of the way from the first atom to the second.

| Share | Al–O, 1.71 Å | Al–F, 1.69 Å | Er–O, 2.16 Å | Er–F, 2.13 Å |
| --- | --- | --- | --- | --- |
| 0.15 | 28.9 | 29.5 | 68.2 | 71.9 |
| 0.20 | 12.7 | 13.2 | 19.9 | 21.1 |
| 0.25 | 5.29 | 5.53 | 8.25 | 8.72 |
| 0.30 | 2.28 | 2.37 | 4.38 | 4.66 |
| 0.35 | 1.16 | 1.16 | 2.43 | 2.61 |
| 0.40 | 0.812 | 0.756 | 1.36 | 1.46 |
| 0.45 | 0.791 | 0.708 | 0.834 | 0.867 |
| 0.50 | 0.938 | 0.848 | 0.624 | 0.61 |
| 0.55 | 1.22 | 1.15 | 0.616 | 0.574 |
| 0.60 | 1.65 | 1.65 | 0.766 | 0.718 |
| 0.65 | 2.26 | 2.42 | 1.1 | 1.09 |
| 0.70 | 3.12 | 3.61 | 1.7 | 1.8 |
| 0.75 | 4.29 | 5.42 | 2.68 | 3.1 |
| 0.80 | 5.73 | 7.94 | 4.18 | 5.36 |
| 0.85 | 7.79 | 11.2 | 6.18 | 8.86 |

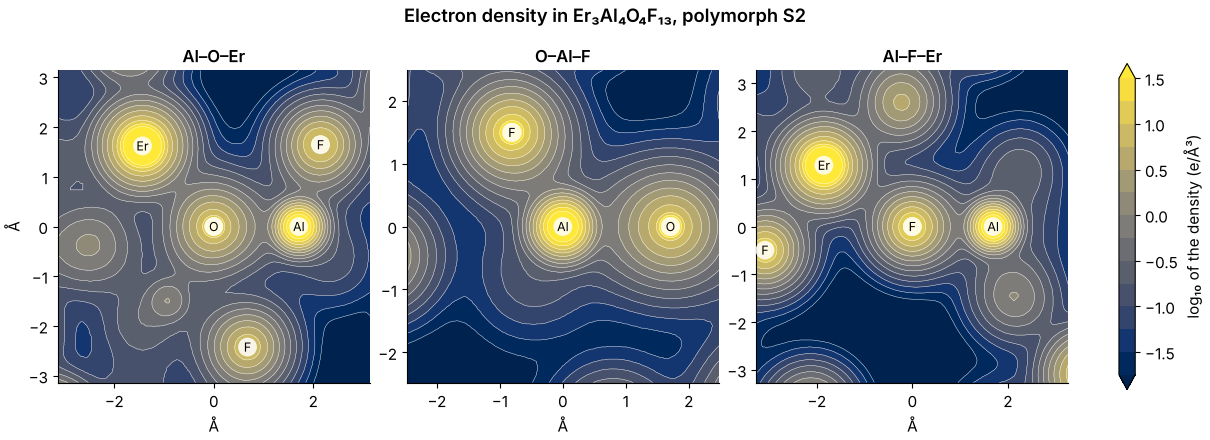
The density of all electrons in planes through Al–O–Er, O–Al–F and Al–F–Er, with contours a quarter of a decade apart. Atoms within 0.35 Å of a plane are labelled.

The electron localisation function, ELF, is near 1 where electrons pair, 0.5 in a uniform gas, and near 0 between closed shells. It was found from the smooth valence orbitals on a grid of 30×60×80 points, so it is only qualitative near a nucleus, and means nothing inside the cores. These are its values along the same lines.

| Share | Al–O | Al–F | Er–O | Er–F |
| --- | --- | --- | --- | --- |
| 0.25 | 0.23 | 0.13 | 0.13 | 0.17 |
| 0.30 | 0.43 | 0.29 | 0.20 | 0.25 |
| 0.35 | 0.60 | 0.47 | 0.22 | 0.27 |
| 0.40 | 0.71 | 0.60 | 0.19 | 0.22 |
| 0.45 | 0.78 | 0.69 | 0.18 | 0.16 |
| 0.50 | 0.82 | 0.75 | 0.23 | 0.15 |
| 0.55 | 0.85 | 0.80 | 0.38 | 0.24 |
| 0.60 | 0.86 | 0.83 | 0.60 | 0.46 |
| 0.65 | 0.86 | 0.83 | 0.78 | 0.70 |
| 0.70 | 0.84 | 0.82 | 0.85 | 0.81 |
| 0.75 | 0.78 | 0.78 | 0.85 | 0.83 |

| Pair | Mean ELF where the density is least |
| --- | --- |
| Al–O | 0.71 |
| Al–F | 0.63 |
| Er–O | 0.23 |
| Er–F | 0.16 |

Only the outer shell of Al counts in this ELF, which raises it beside that element even where a bond is ionic. A high value there doesn't show covalent bonding.

Its maxima above 0.6 that lie over 0.45 Å from every nucleus mark bonding pairs, lone pairs, or the closed outer shell of an anion or a cation. One this close to a heavy atom can lie inside its core. In a void with almost no density the function is unreliable. Those over 0.5 Å beyond the nearest atom's covalent radius aren't listed. This is the highest beside each site.

| Nearest site | ELF | Fractional position | Distance (Å) | Next nearest | Its distance (Å) |
| --- | --- | --- | --- | --- | --- |
| O5 | 0.87 | 0.100 0.483 0.875 | 0.67 | Al5 | 1.15 |
| O2 | 0.87 | 0.467 0.500 0.075 | 0.63 | Al8 | 1.22 |
| O4 | 0.87 | 0.667 0.467 0.975 | 0.68 | Al8 | 1.19 |
| O7 | 0.87 | 0.667 0.000 0.962 | 0.62 | Al4 | 1.23 |
| O3 | 0.87 | 0.333 0.133 0.975 | 0.69 | Al4 | 1.16 |
| O8 | 0.86 | 0.633 0.633 0.925 | 0.68 | Al8 | 1.31 |
| O1 | 0.86 | 0.133 0.967 0.862 | 0.66 | Al1 | 1.22 |
| O6 | 0.86 | 0.433 0.000 0.075 | 0.64 | Al4 | 1.16 |
| F10 | 0.86 | 0.067 0.117 0.700 | 0.56 | F24 | 1.94 |
| F3 | 0.86 | 0.700 0.433 0.688 | 0.56 | F2 | 2.07 |
| F16 | 0.86 | 0.800 0.933 0.700 | 0.54 | Al1 | 2.06 |
| F6 | 0.85 | 0.233 0.583 0.375 | 0.57 | Al3 | 2.17 |
| F1 | 0.85 | 0.200 0.100 0.375 | 0.55 | Al7 | 2.14 |
| F17 | 0.85 | 0.400 0.800 0.288 | 0.54 | Al6 | 2.00 |
| F22 | 0.85 | 0.000 0.933 0.212 | 0.55 | Al6 | 2.03 |
| F20 | 0.85 | 0.567 0.150 0.638 | 0.55 | Al7 | 2.20 |
| F9 | 0.85 | 0.033 0.383 0.238 | 0.55 | Al2 | 2.06 |
| F4 | 0.85 | 0.433 0.300 0.275 | 0.55 | Al2 | 1.97 |
| F26 | 0.85 | 0.567 0.633 0.638 | 0.54 | Al3 | 2.08 |
| F15 | 0.85 | 0.133 0.917 0.675 | 0.52 | Al7 | 2.10 |
| F18 | 0.85 | 0.833 0.650 0.150 | 0.56 | Al8 | 2.26 |
| F21 | 0.85 | 0.000 0.883 0.400 | 0.54 | Al7 | 2.05 |
| F7 | 0.85 | 0.100 0.417 0.675 | 0.54 | Al3 | 2.10 |
| F11 | 0.85 | 0.967 0.617 0.600 | 0.55 | Al3 | 1.98 |
| F13 | 0.85 | 0.800 0.133 0.300 | 0.55 | Al6 | 1.93 |
| F8 | 0.85 | 0.033 0.367 0.412 | 0.55 | Al3 | 2.07 |
| F5 | 0.85 | 0.700 0.217 0.100 | 0.57 | Al4 | 2.11 |
| F23 | 0.85 | 0.000 0.683 0.750 | 0.56 | Al5 | 1.99 |
| F14 | 0.85 | 0.833 0.633 0.325 | 0.57 | Al2 | 2.01 |
| F24 | 0.85 | 0.933 0.100 0.575 | 0.52 | Al7 | 1.97 |
| F2 | 0.85 | 0.600 0.433 0.550 | 0.53 | Al3 | 2.08 |
| F19 | 0.85 | 0.567 0.917 0.562 | 0.55 | Al7 | 1.98 |
| F25 | 0.84 | 0.367 0.733 0.050 | 0.57 | Er4 | 2.08 |
| F12 | 0.84 | 0.767 0.217 0.825 | 0.55 | Al1 | 2.03 |

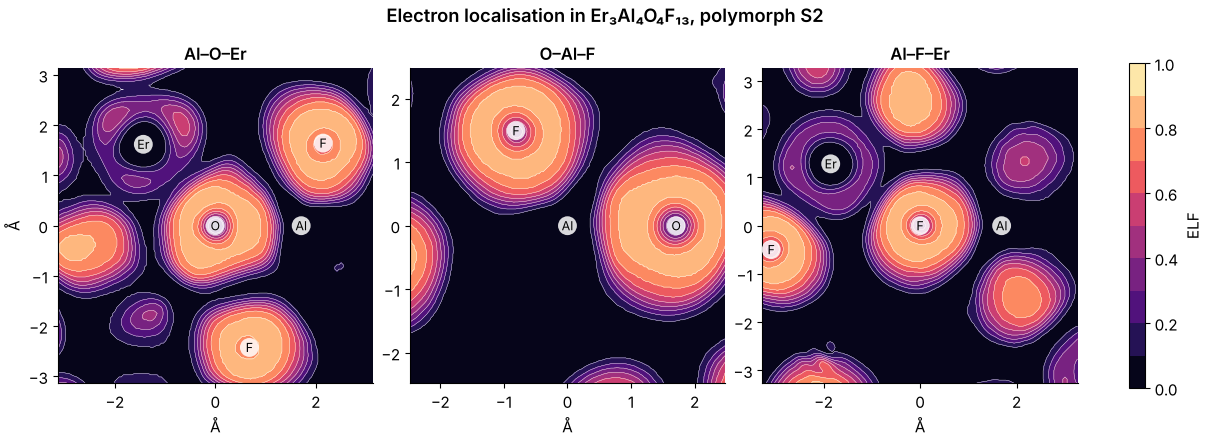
The electron localisation function of the valence electrons in planes through Al–O–Er, O–Al–F and Al–F–Er. Atoms within 0.35 Å of a plane are labelled, and values inside their cores mean nothing. Any specks or ragged edges where the density is low are numerical noise.

VASP averages an electron's electrostatic energy in the smooth density over a small sphere round each nucleus. Between atoms of one element, a lower energy tends to bind the core electrons more tightly. It isn't a core level, which also feels exchange and correlation, and the true shape of the atom's own shells inside its sphere. So calculated core levels can split by more or less. These are VASP's values in eV, with the atoms in order of atomic number.

```
 average (electrostatic) potential at core
       1-120.0572       2-120.0856       3-120.1568       4-120.1344       5-120.3156
       6-120.3353       7-120.2260       8-120.1985       9-119.2297      10-119.4905
      11-119.5593      12-119.9543      13-119.4194      14-119.3745      15-119.5041
      16-119.5593      17-119.8713      18-119.2313      19-119.5411      20-119.8398
      21-120.0561      22-120.1139      23-119.1634      24-119.1730      25-120.0387
      26-119.3448      27-119.4767      28-119.4139      29-119.5051      30-120.1182
      31-119.5174      32-119.3775      33-119.8221      34-119.6751      35 -78.9591
      36 -79.3952      37 -79.5345      38 -78.7055      39 -78.9409      40 -79.4819
      41 -79.4016      42 -78.8388      43 -37.9335      44 -38.5893      45 -38.2568
      46 -38.1206      47 -38.6862      48 -38.1461
```

| Site | Energy at the core (eV) | Below the element's mean (eV) | Madelung potential of the Bader charges (V) | Of the nominal charges (V) |
| --- | --- | --- | --- | --- |
| Er1 | -37.934 | -0.36 | -21.40 | -29.19 |
| Er2 | -38.589 | +0.30 | -22.31 | -28.14 |
| Er3 | -38.257 | -0.03 | -21.40 | -28.35 |
| Er4 | -38.121 | -0.17 | -21.21 | -28.63 |
| Er5 | -38.686 | +0.40 | -22.21 | -28.02 |
| Er6 | -38.146 | -0.14 | -21.78 | -28.86 |
| Al1 | -78.959 | -0.20 | -28.23 | -34.72 |
| Al2 | -79.395 | +0.24 | -28.14 | -33.99 |
| Al3 | -79.534 | +0.38 | -28.25 | -33.24 |
| Al4 | -78.706 | -0.45 | -28.18 | -35.24 |
| Al5 | -78.941 | -0.22 | -27.78 | -34.32 |
| Al6 | -79.482 | +0.32 | -27.92 | -33.66 |
| Al7 | -79.402 | +0.24 | -28.47 | -33.61 |
| Al8 | -78.839 | -0.32 | -28.24 | -34.99 |
| O1 | -120.057 | -0.13 | +20.85 | +26.00 |
| O2 | -120.086 | -0.10 | +21.20 | +26.23 |
| O3 | -120.157 | -0.03 | +20.83 | +25.88 |
| O4 | -120.134 | -0.05 | +21.39 | +26.79 |
| O5 | -120.316 | +0.13 | +21.16 | +26.38 |
| O6 | -120.335 | +0.15 | +21.76 | +26.68 |
| O7 | -120.226 | +0.04 | +21.21 | +26.42 |
| O8 | -120.198 | +0.01 | +20.96 | +26.17 |
| F1 | -119.230 | -0.36 | +9.68 | +12.06 |
| F2 | -119.490 | -0.10 | +10.26 | +12.85 |
| F3 | -119.559 | -0.03 | +10.36 | +12.65 |
| F4 | -119.954 | +0.36 | +10.48 | +12.83 |
| F5 | -119.419 | -0.17 | +10.89 | +12.73 |
| F6 | -119.374 | -0.22 | +9.80 | +12.30 |
| F7 | -119.504 | -0.09 | +10.29 | +12.70 |
| F8 | -119.559 | -0.03 | +10.29 | +12.80 |
| F9 | -119.871 | +0.28 | +10.53 | +12.74 |
| F10 | -119.231 | -0.36 | +9.87 | +12.09 |
| F11 | -119.541 | -0.05 | +10.14 | +12.75 |
| F12 | -119.840 | +0.25 | +11.50 | +13.50 |
| F13 | -120.056 | +0.46 | +10.75 | +13.13 |
| F14 | -120.114 | +0.52 | +10.70 | +13.11 |
| F15 | -119.163 | -0.43 | +9.80 | +11.96 |
| F16 | -119.173 | -0.42 | +9.55 | +11.69 |
| F17 | -120.039 | +0.45 | +10.54 | +12.89 |
| F18 | -119.345 | -0.25 | +10.70 | +12.64 |
| F19 | -119.477 | -0.11 | +10.23 | +12.82 |
| F20 | -119.414 | -0.18 | +9.78 | +12.21 |
| F21 | -119.505 | -0.09 | +10.11 | +12.55 |
| F22 | -120.118 | +0.53 | +10.99 | +13.32 |
| F23 | -119.517 | -0.07 | +10.44 | +12.59 |
| F24 | -119.377 | -0.21 | +9.84 | +12.32 |
| F25 | -119.822 | +0.23 | +11.61 | +13.49 |
| F26 | -119.675 | +0.08 | +10.23 | +12.74 |

The Madelung potentials are Ewald sums over point charges at the other nuclei. A higher one binds electrons more tightly, but it leaves out the atom's own charge and the shapes of its neighbours, so it need not follow small shifts. Their energy, E = ½ Σ qV, is -14.03 eV per atom with the Bader charges and -21.72 with the nominal ones.

## Thermal expansion and heat capacity of polymorph S2

The phonons here are calculated in the learned interatomic potential that was used for the structure search.

A harmonic crystal doesn't expand. A real one does because its frequencies change with strain, so that straining it can lower the phonons' free energy at the cost of some elastic energy. Two routes are taken. The first expands to first order about the static structure, which gives every direction. The second finds the least of the free energy over several volumes, which also gives the bulk modulus against temperature, but it keeps the static shape of the cell at each volume. Neither includes the change of frequency that the phonons' own amplitudes bring.

Polymorph S2's values are those of ordering S2 (P1, 48 atoms) alone. It stands for 100% of the weight at 300 K, which is its own and that of any other orderings that weren't calculated and are assigned to it. It is periodic, so disorder among the sites isn't included.

### Polymorph S2

The ordering (P1, 48 atoms) was taken from DFT and relaxed again in the learned potential, since phonons need a structure at rest in the forces that are used. Its volume went from 12.123 to 12.348 Å³ per atom, a change of 1.9%, and the furthest that an atom moved within the cell was 0.064 Å. The conventional cell is then a = 5.073, b = 9.806 and c = 12.245 Å, with α = 93.0°, β = 101.1° and γ = 96.0°.

The force constants come from moving each of the 48 atoms of the primitive cell by ±0.02 Å along three axes, in a supercell of 3504 atoms whose shortest repeat is 36.7 Å. On a mesh of 12×6×4 wave vectors, which avoids Γ, the frequencies reach 27.61 THz and average 10.65 THz. The lowest is 0.35 THz, so none is imaginary.

The mesh's modes are spread as follows, per atom of the crystal. Each mode is divided among the elements by their shares of its kinetic energy.

| Frequency (THz) | All | O | F | Al | Er |
| --- | --- | --- | --- | --- | --- |
| 0.00 to 0.92 | 0.0046 | 0.0003 | 0.0012 | 0.0005 | 0.0026 |
| 0.92 to 1.84 | 0.0457 | 0.0024 | 0.0136 | 0.0044 | 0.0254 |
| 1.84 to 2.76 | 0.1610 | 0.0051 | 0.0602 | 0.0124 | 0.0834 |
| 2.76 to 3.68 | 0.2112 | 0.0065 | 0.0958 | 0.0137 | 0.0952 |
| 3.68 to 4.60 | 0.1887 | 0.0071 | 0.0983 | 0.0125 | 0.0707 |
| 4.60 to 5.52 | 0.1722 | 0.0098 | 0.1162 | 0.0137 | 0.0325 |
| 5.52 to 6.44 | 0.1655 | 0.0129 | 0.1218 | 0.0151 | 0.0157 |
| 6.44 to 7.36 | 0.1551 | 0.0102 | 0.1225 | 0.0132 | 0.0092 |
| 7.36 to 8.28 | 0.1596 | 0.0145 | 0.1190 | 0.0186 | 0.0074 |
| 8.28 to 9.20 | 0.1652 | 0.0171 | 0.1187 | 0.0219 | 0.0075 |
| 9.20 to 10.13 | 0.1325 | 0.0179 | 0.0894 | 0.0200 | 0.0052 |
| 10.13 to 11.05 | 0.1612 | 0.0294 | 0.1051 | 0.0225 | 0.0042 |
| 11.05 to 11.97 | 0.1194 | 0.0343 | 0.0616 | 0.0199 | 0.0036 |
| 11.97 to 12.89 | 0.1169 | 0.0206 | 0.0719 | 0.0214 | 0.0030 |
| 12.89 to 13.81 | 0.1490 | 0.0334 | 0.0821 | 0.0304 | 0.0031 |
| 13.81 to 14.73 | 0.1136 | 0.0253 | 0.0590 | 0.0271 | 0.0022 |
| 14.73 to 15.65 | 0.0728 | 0.0275 | 0.0292 | 0.0152 | 0.0009 |
| 15.65 to 16.57 | 0.0679 | 0.0237 | 0.0237 | 0.0199 | 0.0005 |
| 16.57 to 17.49 | 0.1141 | 0.0334 | 0.0467 | 0.0334 | 0.0006 |
| 17.49 to 18.41 | 0.0861 | 0.0168 | 0.0443 | 0.0245 | 0.0005 |
| 18.41 to 19.33 | 0.0979 | 0.0189 | 0.0464 | 0.0321 | 0.0005 |
| 19.33 to 20.25 | 0.0589 | 0.0143 | 0.0235 | 0.0208 | 0.0003 |
| 20.25 to 21.17 | 0.0929 | 0.0415 | 0.0284 | 0.0225 | 0.0004 |
| 21.17 to 22.09 | 0.0658 | 0.0307 | 0.0161 | 0.0188 | 0.0002 |
| 22.09 to 23.01 | 0.0521 | 0.0157 | 0.0165 | 0.0198 | 0.0002 |
| 23.01 to 23.93 | 0.0285 | 0.0028 | 0.0126 | 0.0130 | 0.0001 |
| 25.77 to 26.69 | 0.0101 | 0.0070 | 0.0002 | 0.0030 | 0.0000 |
| 26.69 to 27.61 | 0.0315 | 0.0210 | 0.0008 | 0.0097 | 0.0000 |

#### Heat capacity and entropy

With x = hν/kT, a mode adds k·x²eˣ/(eˣ − 1)² to the heat capacity, k[x/(eˣ − 1) − ln(1 − e⁻ˣ)] to the entropy, and hν/2 + kT ln(1 − e⁻ˣ) to the free energy. These are averaged over the mesh, and given per atom. The mean square frequency is 151.91 THz², which corresponds to a Debye temperature of (h/k)·√(5⟨ν²⟩/3) = 764 K.

| T (K) | Free energy (meV) | Energy (meV) | Entropy (k) | Cv (k) | Cv (J/(g K)) |
| --- | --- | --- | --- | --- | --- |
| 0 | 66.06 | 66.06 | 0.0000 | 0.0000 | 0.0000 |
| 30 | 66.02 | 66.16 | 0.0506 | 0.1399 | 0.0303 |
| 40 | 65.96 | 66.32 | 0.1064 | 0.2555 | 0.0554 |
| 50 | 65.84 | 66.60 | 0.1766 | 0.3787 | 0.0821 |
| 75 | 65.24 | 67.75 | 0.3885 | 0.6851 | 0.1485 |
| 100 | 64.15 | 69.53 | 0.6253 | 0.9711 | 0.2105 |
| 125 | 62.54 | 71.91 | 0.8704 | 1.2300 | 0.2666 |
| 150 | 60.40 | 74.81 | 1.1154 | 1.4594 | 0.3163 |
| 200 | 54.56 | 81.94 | 1.5889 | 1.8320 | 0.3971 |
| 250 | 46.75 | 90.46 | 2.0287 | 2.1051 | 0.4563 |
| 300 | 37.13 | 99.98 | 2.4309 | 2.3028 | 0.4991 |
| 350 | 25.86 | 110.22 | 2.7973 | 2.4468 | 0.5303 |
| 400 | 13.07 | 121.01 | 3.1313 | 2.5531 | 0.5534 |
| 450 | −1.09 | 132.19 | 3.4368 | 2.6329 | 0.5707 |
| 500 | −16.51 | 143.67 | 3.7175 | 2.6940 | 0.5839 |
| 600 | −50.75 | 167.28 | 4.2168 | 2.7791 | 0.6023 |
| 700 | −88.99 | 191.48 | 4.6496 | 2.8337 | 0.6142 |
| 800 | −130.73 | 216.07 | 5.0306 | 2.8706 | 0.6222 |
| 900 | −175.57 | 240.92 | 5.3703 | 2.8966 | 0.6278 |
| 1000 | −223.19 | 265.97 | 5.6765 | 2.9156 | 0.6319 |

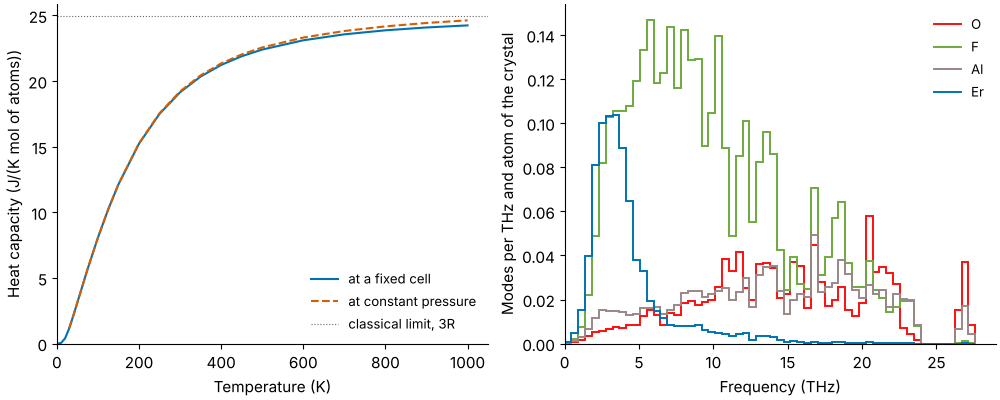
The lattice's heat capacity in S2 (left), and the density of the phonons from which it comes, divided among the elements by their shares of each mode's kinetic energy (right).

#### Stiffness

The cell was strained by ±0.6% in each of the six Voigt directions, with shears as engineering strains, and its atoms were relaxed each time. x, y and z are the Cartesian axes in which the conventional cell's unit vectors are a = (1.000, 0.000, 0.000), b = (−0.105, 0.994, 0.000), c = (−0.193, −0.073, 0.979). Stresses are in GPa, and positive in tension.

| Strain | xx | yy | zz | yz | xz | xy | Energy (meV/atom) | Largest shift (Å) |
| --- | --- | --- | --- | --- | --- | --- | --- | --- |
| +xx | 1.040 | 0.380 | 0.234 | 0.004 | −0.040 | 0.053 | 0.247 | 0.020 |
| −xx | −1.053 | −0.395 | −0.246 | −0.005 | 0.042 | −0.055 | 0.249 | 0.020 |
| +yy | 0.381 | 0.954 | 0.180 | −0.035 | 0.006 | 0.062 | 0.226 | 0.025 |
| −yy | −0.393 | −0.959 | −0.196 | 0.030 | −0.005 | −0.066 | 0.222 | 0.027 |
| +zz | 0.234 | 0.182 | 0.575 | −0.087 | −0.011 | −0.074 | 0.134 | 0.023 |
| −zz | −0.246 | −0.196 | −0.603 | 0.083 | 0.018 | 0.079 | 0.138 | 0.022 |
| +yz | 0.003 | −0.036 | −0.088 | 0.162 | −0.008 | 0.028 | 0.043 | 0.017 |
| −yz | −0.006 | 0.028 | 0.082 | −0.163 | 0.010 | −0.027 | 0.044 | 0.017 |
| +xz | −0.041 | 0.005 | −0.015 | −0.010 | 0.180 | −0.024 | 0.047 | 0.011 |
| −xz | 0.041 | −0.006 | 0.014 | 0.008 | −0.178 | 0.024 | 0.047 | 0.011 |
| +xy | 0.053 | 0.062 | −0.077 | 0.028 | −0.023 | 0.423 | 0.104 | 0.017 |
| −xy | −0.055 | −0.066 | 0.076 | −0.027 | 0.025 | −0.425 | 0.104 | 0.016 |

Each column of the stiffness is the difference between two such stresses over 0.012. So C₁₁ = (1.040 − (−1.053))/0.012 = 174.5 GPa. Making the matrix symmetric and giving it the relaxed structure's symmetry changes no entry by more than 0.1 GPa.

| C (GPa) | xx | yy | zz | yz | xz | xy |
| --- | --- | --- | --- | --- | --- | --- |
| xx | 174.5 | 64.6 | 40.0 | 0.8 | −6.9 | 9.0 |
| yy | 64.6 | 159.4 | 31.4 | −5.4 | 0.9 | 10.7 |
| zz | 40.0 | 31.4 | 98.2 | −14.2 | −2.4 | −12.8 |
| yz | 0.8 | −5.4 | −14.2 | 27.1 | −1.5 | 4.6 |
| xz | −6.9 | 0.9 | −2.4 | −1.5 | 29.8 | −4.0 |
| xy | 9.0 | 10.7 | −12.8 | 4.6 | −4.0 | 70.7 |

Its least eigenvalue is 23.4 GPa, so it resists every strain. Its inverse is the compliance S, and one over the sum of S's upper left nine entries is the static bulk modulus under even pressure, 66.8 GPa.

#### Grüneisen parameters

The force constants were calculated again in each of the twelve strained cells. A mode with eigenvector e and angular frequency ω then has γᵢ = −⟨e|∂D/∂εᵢ|e⟩/(2ω²) = −∂ln ω/∂εᵢ, where D is the dynamical matrix, and its volume parameter is the mean of γ along x, y and z. The optical modes at Γ are these. Modes within 0.005 THz share their mean. No separate long-range electric term is added to the phonons, so the splitting of longitudinal from transverse optical modes is missing at Γ and rough near it.

| Mode | THz | Mostly | γ xx | γ yy | γ zz | γ volume |
| --- | --- | --- | --- | --- | --- | --- |
| 4 | 1.35 | Er 57% | 0.13 | 0.00 | 0.66 | 0.26 |
| 5 | 1.45 | Er 53% | 0.16 | 1.83 | 1.58 | 1.19 |
| 6 | 1.90 | F 53% | −2.96 | −2.47 | −0.36 | −1.93 |
| 7 | 1.98 | Er 48% | −0.65 | 0.83 | 0.24 | 0.14 |
| 8 | 2.30 | Er 72% | −0.52 | 0.04 | 0.56 | 0.03 |
| 9 | 2.43 | F 56% | −0.94 | 0.06 | 1.43 | 0.18 |
| 10 | 2.57 | F 61% | −0.46 | −0.13 | 0.92 | 0.11 |
| 11 | 2.69 | F 52% | −0.73 | 0.13 | 0.66 | 0.02 |
| 12 | 2.82 | F 52% | −0.83 | −0.99 | 0.41 | −0.47 |
| 13 | 2.91 | Er 52% | 0.67 | 0.92 | 2.10 | 1.23 |
| 14 | 2.96 | Er 58% | 0.47 | 0.62 | 0.65 | 0.58 |
| 15 | 3.10 | F 64% | −0.81 | −1.88 | −0.23 | −0.97 |
| 16 | 3.20 | Er 46% | 0.04 | 0.40 | 0.26 | 0.23 |
| 17 | 3.32 | F 51% | −0.30 | 0.38 | 0.23 | 0.10 |
| 18 | 3.43 | Er 55% | 0.84 | 0.18 | 0.16 | 0.39 |
| 19 | 3.48 | F 54% | 0.47 | 0.32 | 0.74 | 0.51 |
| 20 | 3.58 | Er 48% | 0.13 | 0.14 | 0.88 | 0.38 |
| 21 | 3.65 | F 52% | 0.43 | 0.43 | 0.55 | 0.47 |
| 22 | 3.82 | F 61% | −0.24 | −0.07 | 0.81 | 0.17 |
| 23 | 3.97 | F 64% | 1.19 | 1.38 | 0.53 | 1.03 |
| 24 | 4.04 | Er 49% | 0.10 | 0.14 | 0.08 | 0.11 |
| 25 | 4.12 | Er 47% | 0.40 | 0.54 | 0.56 | 0.50 |
| 26 | 4.28 | F 68% | 0.75 | 1.16 | 2.01 | 1.31 |
| 27 | 4.37 | F 54% | −0.08 | 0.65 | 0.96 | 0.51 |
| 28 | 4.39 | F 48% | −0.07 | 0.21 | 0.30 | 0.15 |
| 29 | 4.52 | F 49% | 0.19 | 0.24 | 0.66 | 0.36 |
| 30 | 4.66 | F 65% | 0.22 | −0.19 | 1.12 | 0.38 |
| 31 | 4.75 | F 56% | 0.15 | 0.56 | 0.63 | 0.45 |
| 32 | 4.93 | F 46% | 0.09 | 0.17 | 0.60 | 0.28 |
| 33 | 4.97 | F 79% | −0.10 | 0.22 | −0.16 | −0.01 |
| 34 | 5.01 | F 54% | 0.00 | 0.29 | 0.48 | 0.26 |
| 35 | 5.11 | F 73% | 0.21 | 0.38 | 0.64 | 0.41 |
| 36 | 5.14 | F 64% | 0.66 | 0.81 | 1.15 | 0.87 |
| 37 | 5.30 | F 66% | 0.11 | 0.28 | 0.17 | 0.19 |
| 38 | 5.37 | F 60% | 0.17 | 0.79 | 1.05 | 0.67 |
| 39 | 5.56 | F 61% | 0.34 | 0.98 | 0.64 | 0.65 |
| 40 | 5.64 | F 77% | 0.38 | 0.56 | 0.66 | 0.53 |
| 41 | 5.67 | F 60% | −0.03 | 0.63 | 0.58 | 0.39 |
| 42 | 5.83 | F 77% | 0.14 | 1.02 | 0.73 | 0.63 |
| 43 | 5.93 | F 87% | 0.21 | 0.54 | 0.78 | 0.51 |
| 44 | 6.08 | F 71% | 0.45 | 0.49 | 0.70 | 0.55 |
| 45 | 6.18 | F 80% | 0.01 | 0.75 | 0.08 | 0.28 |
| 46 | 6.31 | F 62% | −0.08 | 0.00 | 0.33 | 0.09 |
| 47 | 6.48 | F 76% | 0.46 | 0.44 | 0.15 | 0.35 |
| 48 | 6.80 | F 79% | 0.95 | 0.80 | 0.50 | 0.75 |
| 49 | 6.86 | F 79% | 0.92 | 0.59 | 0.35 | 0.62 |
| 50 | 6.90 | F 80% | 1.18 | 0.94 | 0.72 | 0.95 |
| 51 | 7.12 | F 83% | 1.10 | 0.75 | 1.10 | 0.98 |
| 52 | 7.20 | F 73% | 0.73 | 0.90 | 0.40 | 0.68 |
| 53 | 7.27 | F 80% | 0.89 | 0.57 | 0.74 | 0.73 |
| 54 | 7.35 | F 66% | 0.74 | 0.58 | 0.93 | 0.75 |
| 55 | 7.56 | F 62% | 1.28 | 1.15 | 0.72 | 1.05 |
| 56 | 7.66 | F 80% | 0.72 | 1.05 | 0.49 | 0.75 |
| 57 | 7.82 | F 83% | 0.98 | 0.98 | 0.74 | 0.90 |
| 58 | 7.90 | F 81% | 0.36 | 0.53 | 0.27 | 0.39 |
| 59 | 8.01 | F 81% | 0.61 | 0.90 | 0.08 | 0.53 |
| 60 | 8.17 | F 69% | 1.47 | 0.86 | 1.04 | 1.12 |
| 61 | 8.28 | F 71% | 1.09 | 0.99 | 1.09 | 1.06 |
| 62 | 8.40 | F 80% | 0.92 | 1.05 | 1.59 | 1.19 |
| 63 | 8.56 | F 70% | 1.05 | 1.03 | 0.56 | 0.88 |
| 64 | 8.67 | F 80% | 1.07 | 0.85 | 1.00 | 0.97 |
| 65 | 8.79 | F 62% | 1.15 | 0.94 | 0.98 | 1.02 |
| 66 | 8.82 | F 73% | 0.94 | 0.88 | 0.92 | 0.91 |
| 67 | 8.97 | F 77% | 0.64 | 0.90 | 0.71 | 0.75 |
| 68 | 9.00 | F 69% | 1.25 | 1.00 | 1.14 | 1.13 |
| 69 | 9.23 | F 66% | 1.20 | 1.00 | 0.56 | 0.92 |
| 70 | 9.27 | F 73% | 1.21 | 1.16 | 0.93 | 1.10 |
| 71 | 9.58 | F 54% | 1.10 | 0.86 | 0.71 | 0.89 |
| 72 | 9.74 | F 69% | 1.37 | 1.49 | 0.50 | 1.12 |
| 73 | 9.86 | F 73% | 1.14 | 1.15 | 0.85 | 1.05 |
| 74 | 9.98 | F 87% | 1.31 | 1.22 | 0.22 | 0.92 |
| 75 | 10.06 | F 76% | 0.97 | 1.06 | 0.32 | 0.79 |
| 76 | 10.14 | F 59% | 0.92 | 0.95 | 0.62 | 0.83 |
| 77 | 10.26 | F 69% | 0.77 | 0.67 | 0.44 | 0.62 |
| 78 | 10.40 | F 77% | 1.09 | 1.12 | 0.50 | 0.90 |
| 79 | 10.59 | F 79% | 0.87 | 0.67 | 0.48 | 0.67 |
| 80 | 10.65 | F 83% | 0.54 | 0.56 | −0.16 | 0.31 |
| 81 | 10.82 | F 66% | 0.67 | 0.89 | 0.69 | 0.75 |
| 82 | 10.89 | F 44% | 0.52 | 0.34 | 0.00 | 0.29 |
| 83 | 10.96 | F 47% | 0.44 | 0.49 | 0.19 | 0.37 |
| 84 | 11.18 | O 45% | 1.14 | 1.09 | 0.35 | 0.86 |
| 85 | 11.34 | O 42% | 1.27 | 1.24 | 0.75 | 1.09 |
| 86 | 11.60 | F 56% | 1.34 | 1.24 | 0.24 | 0.94 |
| 87 | 11.73 | F 59% | 1.69 | 1.33 | 0.41 | 1.14 |
| 88 | 11.85 | F 58% | 1.27 | 0.95 | −0.09 | 0.71 |
| 89 | 11.99 | F 53% | 0.99 | 0.67 | 0.37 | 0.68 |
| 90 | 12.06 | F 62% | 0.87 | 0.33 | 0.18 | 0.46 |
| 91 | 12.09 | F 79% | 0.81 | 0.46 | 0.03 | 0.43 |
| 92 | 12.17 | F 51% | 0.65 | 0.30 | 0.23 | 0.39 |
| 93 | 12.43 | F 66% | 0.65 | 0.26 | 0.28 | 0.40 |
| 94 | 12.60 | F 55% | 0.73 | 0.56 | 0.28 | 0.52 |
| 95 | 12.81 | F 47% | 0.99 | 1.02 | 0.39 | 0.80 |
| 96 | 13.10 | F 51% | 0.85 | 0.63 | 0.33 | 0.60 |
| 97 | 13.15 | F 52% | 0.72 | 0.74 | 0.46 | 0.64 |
| 98 | 13.18 | F 46% | 0.73 | 1.06 | 0.49 | 0.76 |
| 99 | 13.32 | F 44% | 0.76 | 0.65 | 0.40 | 0.60 |
| 100 | 13.52 | F 64% | 0.70 | 0.80 | 0.53 | 0.67 |
| 101 | 13.64 | F 55% | 0.62 | 0.63 | 0.41 | 0.56 |
| 102 | 13.70 | F 75% | 0.87 | 0.93 | 0.87 | 0.89 |
| 103 | 13.83 | O 45% | 0.71 | 0.76 | 0.42 | 0.63 |
| 104 | 14.03 | F 79% | 1.25 | 1.04 | 0.10 | 0.80 |
| 105 | 14.13 | F 63% | 0.96 | 0.79 | 0.24 | 0.66 |
| 106 | 14.25 | F 52% | 0.75 | 0.69 | 0.37 | 0.60 |
| 107 | 14.44 | Al 42% | 0.63 | 0.44 | 0.26 | 0.44 |
| 108 | 15.15 | Al 39% | 1.30 | 0.53 | 0.01 | 0.61 |
| 109 | 15.22 | F 49% | 1.11 | 1.02 | 0.28 | 0.80 |
| 110 | 15.41 | F 41% | 0.82 | 0.63 | 0.19 | 0.54 |
| 111 | 15.52 | F 42% | 1.43 | 1.41 | 0.60 | 1.15 |
| 112 | 15.90 | O 43% | 0.97 | 0.97 | 0.49 | 0.81 |
| 113 | 16.42 | F 58% | 0.65 | 1.05 | 0.30 | 0.67 |
| 114 | 16.43 | F 36% | 0.65 | 1.05 | 0.30 | 0.67 |
| 115 | 16.61 | F 49% | 0.62 | 1.01 | 0.00 | 0.54 |
| 116 | 16.68 | Al 44% | 0.78 | 0.70 | −0.02 | 0.49 |
| 117 | 16.88 | O 41% | 1.27 | 1.10 | 0.70 | 1.03 |
| 118 | 17.03 | O 50% | 1.48 | 1.27 | 0.82 | 1.19 |
| 119 | 17.34 | O 38% | 0.86 | 0.96 | 0.47 | 0.76 |
| 120 | 17.69 | F 44% | 1.09 | 1.22 | 0.84 | 1.05 |
| 121 | 18.00 | Al 36% | 1.32 | 1.26 | 0.91 | 1.16 |
| 122 | 18.11 | F 53% | 0.69 | 0.87 | 0.65 | 0.74 |
| 123 | 18.24 | F 56% | 1.81 | 1.54 | 1.18 | 1.51 |
| 124 | 18.37 | F 38% | 0.92 | 0.93 | 0.71 | 0.85 |
| 125 | 18.52 | F 76% | 0.83 | 0.91 | 0.60 | 0.78 |
| 126 | 18.59 | F 51% | 1.02 | 1.08 | 0.65 | 0.92 |
| 127 | 18.78 | F 49% | 1.14 | 1.18 | 0.71 | 1.01 |
| 128 | 19.08 | O 53% | 1.54 | 0.86 | 0.58 | 0.99 |
| 129 | 19.54 | F 46% | 0.63 | 0.64 | 0.48 | 0.58 |
| 130 | 19.75 | F 43% | 0.89 | 0.79 | 0.57 | 0.75 |
| 131 | 20.12 | F 60% | 0.45 | 0.48 | 0.31 | 0.41 |
| 132 | 20.27 | F 49% | 0.52 | 0.51 | 0.42 | 0.48 |
| 133 | 20.39 | O 62% | 0.74 | 0.67 | 0.41 | 0.60 |
| 134 | 20.67 | O 70% | 0.98 | 0.95 | 0.41 | 0.78 |
| 135 | 20.84 | O 38% | 0.62 | 0.61 | 0.47 | 0.56 |
| 136 | 21.26 | F 48% | 0.55 | 0.41 | 0.53 | 0.50 |
| 137 | 21.62 | O 78% | 1.81 | 0.74 | 0.47 | 1.00 |
| 138 | 21.72 | Al 41% | 0.76 | 0.61 | 0.39 | 0.59 |
| 139 | 22.05 | O 82% | 2.08 | 0.84 | 0.35 | 1.09 |
| 140 | 22.52 | Al 45% | 0.77 | 0.55 | 0.52 | 0.61 |
| 141 | 22.77 | F 48% | 0.40 | 0.58 | 0.57 | 0.52 |
| 142 | 23.80 | Al 47% | 0.63 | 0.33 | 0.75 | 0.57 |
| 143 | 26.63 | O 69% | 0.43 | 0.36 | 0.77 | 0.52 |
| 144 | 27.21 | O 64% | 0.41 | 0.38 | 0.66 | 0.48 |

Over the whole mesh, with the branches numbered by frequency at each wave vector:

| Branch | Range (THz) | Mean γ | Its standard deviation | Heat capacity at 300 K (k) | Mostly |
| --- | --- | --- | --- | --- | --- |
| 1 | 0.35 to 1.96 | −0.01 | 0.76 | 0.996 | Er 56% |
| 2 | 0.44 to 2.12 | −0.38 | 0.55 | 0.994 | Er 56% |
| 3 | 0.70 to 2.29 | −0.20 | 0.65 | 0.993 | Er 58% |
| 4 | 1.22 to 2.36 | −0.22 | 0.61 | 0.991 | Er 58% |
| 5 | 1.48 to 2.55 | −0.17 | 0.58 | 0.990 | Er 56% |
| 6 | 1.84 to 2.61 | −0.30 | 0.51 | 0.989 | Er 53% |
| 7 | 1.98 to 2.68 | −0.21 | 0.52 | 0.988 | Er 53% |
| 8 | 2.23 to 2.78 | −0.14 | 0.41 | 0.987 | Er 52% |
| 9 | 2.29 to 2.83 | −0.11 | 0.44 | 0.986 | Er 47% |
| 10 | 2.40 to 2.89 | −0.11 | 0.45 | 0.985 | Er 45% |
| 11 | 2.55 to 2.98 | 0.04 | 0.39 | 0.984 | F 46% |
| 12 | 2.64 to 3.05 | 0.20 | 0.34 | 0.983 | F 45% |
| 13 | 2.79 to 3.13 | 0.25 | 0.29 | 0.982 | F 48% |
| 14 | 2.89 to 3.17 | 0.19 | 0.35 | 0.980 | F 47% |
| 15 | 2.98 to 3.29 | 0.16 | 0.43 | 0.979 | F 45% |
| 16 | 3.11 to 3.37 | 0.25 | 0.29 | 0.978 | Er 46% |
| 17 | 3.15 to 3.43 | 0.29 | 0.26 | 0.977 | Er 45% |
| 18 | 3.27 to 3.54 | 0.36 | 0.22 | 0.975 | Er 45% |
| 19 | 3.41 to 3.63 | 0.38 | 0.22 | 0.974 | F 46% |
| 20 | 3.49 to 3.69 | 0.43 | 0.18 | 0.973 | F 45% |
| 21 | 3.61 to 3.79 | 0.47 | 0.23 | 0.971 | F 49% |
| 22 | 3.70 to 3.89 | 0.46 | 0.22 | 0.970 | F 52% |
| 23 | 3.81 to 4.00 | 0.52 | 0.25 | 0.968 | F 48% |
| 24 | 3.89 to 4.10 | 0.47 | 0.21 | 0.967 | F 48% |
| 25 | 3.98 to 4.18 | 0.44 | 0.18 | 0.965 | F 49% |
| 26 | 4.05 to 4.35 | 0.41 | 0.20 | 0.963 | F 49% |
| 27 | 4.19 to 4.40 | 0.25 | 0.20 | 0.961 | F 54% |
| 28 | 4.29 to 4.51 | 0.28 | 0.20 | 0.960 | F 56% |
| 29 | 4.45 to 4.61 | 0.30 | 0.15 | 0.957 | F 60% |
| 30 | 4.52 to 4.77 | 0.36 | 0.14 | 0.956 | F 63% |
| 31 | 4.64 to 4.84 | 0.46 | 0.16 | 0.954 | F 65% |
| 32 | 4.84 to 4.97 | 0.38 | 0.17 | 0.950 | F 68% |
| 33 | 4.91 to 5.08 | 0.40 | 0.15 | 0.948 | F 69% |
| 34 | 5.00 to 5.18 | 0.37 | 0.15 | 0.947 | F 70% |
| 35 | 5.09 to 5.26 | 0.35 | 0.18 | 0.945 | F 68% |
| 36 | 5.15 to 5.36 | 0.37 | 0.18 | 0.943 | F 67% |
| 37 | 5.30 to 5.42 | 0.44 | 0.11 | 0.941 | F 68% |
| 38 | 5.37 to 5.65 | 0.38 | 0.16 | 0.938 | F 71% |
| 39 | 5.50 to 5.80 | 0.43 | 0.16 | 0.935 | F 69% |
| 40 | 5.61 to 5.88 | 0.45 | 0.15 | 0.933 | F 74% |
| 41 | 5.67 to 6.02 | 0.54 | 0.13 | 0.930 | F 75% |
| 42 | 5.78 to 6.16 | 0.49 | 0.10 | 0.928 | F 76% |
| 43 | 5.86 to 6.24 | 0.67 | 0.14 | 0.925 | F 76% |
| 44 | 6.00 to 6.38 | 0.59 | 0.13 | 0.922 | F 74% |
| 45 | 6.13 to 6.43 | 0.53 | 0.16 | 0.919 | F 71% |
| 46 | 6.32 to 6.54 | 0.52 | 0.18 | 0.916 | F 72% |
| 47 | 6.49 to 6.63 | 0.49 | 0.13 | 0.913 | F 78% |
| 48 | 6.59 to 6.83 | 0.60 | 0.09 | 0.909 | F 79% |
| 49 | 6.78 to 6.92 | 0.78 | 0.10 | 0.906 | F 82% |
| 50 | 6.89 to 7.06 | 0.82 | 0.18 | 0.903 | F 81% |
| 51 | 7.01 to 7.19 | 1.00 | 0.17 | 0.899 | F 83% |
| 52 | 7.11 to 7.25 | 0.81 | 0.15 | 0.897 | F 79% |
| 53 | 7.25 to 7.37 | 0.76 | 0.07 | 0.894 | F 73% |
| 54 | 7.35 to 7.55 | 0.82 | 0.11 | 0.889 | F 66% |
| 55 | 7.50 to 7.72 | 0.85 | 0.12 | 0.886 | F 80% |
| 56 | 7.61 to 7.83 | 0.76 | 0.13 | 0.882 | F 79% |
| 57 | 7.70 to 7.91 | 0.76 | 0.15 | 0.879 | F 76% |
| 58 | 7.87 to 8.02 | 0.81 | 0.12 | 0.876 | F 74% |
| 59 | 7.93 to 8.12 | 0.76 | 0.14 | 0.873 | F 76% |
| 60 | 8.00 to 8.26 | 0.86 | 0.14 | 0.870 | F 72% |
| 61 | 8.09 to 8.38 | 0.96 | 0.13 | 0.866 | F 78% |
| 62 | 8.24 to 8.47 | 0.89 | 0.16 | 0.863 | F 73% |
| 63 | 8.37 to 8.65 | 0.91 | 0.10 | 0.859 | F 72% |
| 64 | 8.48 to 8.75 | 0.96 | 0.09 | 0.855 | F 70% |
| 65 | 8.62 to 8.89 | 0.96 | 0.11 | 0.852 | F 68% |
| 66 | 8.76 to 8.95 | 0.94 | 0.10 | 0.849 | F 72% |
| 67 | 8.85 to 9.11 | 0.85 | 0.15 | 0.845 | F 75% |
| 68 | 9.01 to 9.18 | 0.94 | 0.09 | 0.841 | F 70% |
| 69 | 9.14 to 9.28 | 0.99 | 0.12 | 0.837 | F 74% |
| 70 | 9.25 to 9.49 | 0.99 | 0.05 | 0.832 | F 63% |
| 71 | 9.35 to 9.71 | 0.93 | 0.06 | 0.828 | F 63% |
| 72 | 9.46 to 9.85 | 1.00 | 0.07 | 0.824 | F 67% |
| 73 | 9.61 to 9.92 | 0.94 | 0.10 | 0.819 | F 75% |
| 74 | 9.81 to 10.07 | 0.76 | 0.15 | 0.813 | F 68% |
| 75 | 10.00 to 10.19 | 0.80 | 0.09 | 0.809 | F 66% |
| 76 | 10.12 to 10.25 | 0.79 | 0.07 | 0.805 | F 75% |
| 77 | 10.23 to 10.39 | 0.72 | 0.07 | 0.801 | F 75% |
| 78 | 10.34 to 10.53 | 0.72 | 0.08 | 0.798 | F 72% |
| 79 | 10.49 to 10.59 | 0.66 | 0.07 | 0.793 | F 69% |
| 80 | 10.54 to 10.71 | 0.65 | 0.14 | 0.791 | F 65% |
| 81 | 10.68 to 10.83 | 0.58 | 0.13 | 0.786 | F 57% |
| 82 | 10.81 to 10.97 | 0.51 | 0.10 | 0.781 | F 57% |
| 83 | 10.94 to 11.11 | 0.58 | 0.19 | 0.777 | F 44% |
| 84 | 11.06 to 11.28 | 0.76 | 0.06 | 0.772 | F 43% |
| 85 | 11.22 to 11.43 | 0.89 | 0.12 | 0.767 | F 50% |
| 86 | 11.53 to 11.69 | 0.92 | 0.10 | 0.756 | F 46% |
| 87 | 11.70 to 11.84 | 0.81 | 0.14 | 0.751 | F 55% |
| 88 | 11.79 to 11.89 | 0.58 | 0.09 | 0.748 | F 64% |
| 89 | 11.89 to 12.06 | 0.75 | 0.12 | 0.743 | F 56% |
| 90 | 11.98 to 12.15 | 0.60 | 0.17 | 0.740 | F 63% |
| 91 | 12.09 to 12.31 | 0.54 | 0.10 | 0.735 | F 66% |
| 92 | 12.18 to 12.46 | 0.54 | 0.07 | 0.730 | F 63% |
| 93 | 12.44 to 12.64 | 0.30 | 0.05 | 0.723 | F 72% |
| 94 | 12.59 to 12.93 | 0.65 | 0.05 | 0.714 | F 46% |
| 95 | 12.78 to 13.13 | 0.68 | 0.06 | 0.706 | F 52% |
| 96 | 13.02 to 13.27 | 0.69 | 0.06 | 0.701 | F 53% |
| 97 | 13.14 to 13.36 | 0.62 | 0.06 | 0.697 | F 57% |
| 98 | 13.21 to 13.47 | 0.64 | 0.07 | 0.693 | F 56% |
| 99 | 13.31 to 13.61 | 0.65 | 0.07 | 0.688 | F 54% |
| 100 | 13.45 to 13.71 | 0.65 | 0.08 | 0.684 | F 58% |
| 101 | 13.60 to 13.83 | 0.62 | 0.08 | 0.679 | F 54% |
| 102 | 13.68 to 14.01 | 0.63 | 0.12 | 0.675 | F 51% |
| 103 | 13.84 to 14.11 | 0.64 | 0.08 | 0.671 | F 44% |
| 104 | 14.00 to 14.28 | 0.70 | 0.10 | 0.664 | F 67% |
| 105 | 14.12 to 14.54 | 0.63 | 0.11 | 0.659 | F 55% |
| 106 | 14.20 to 14.81 | 0.65 | 0.09 | 0.652 | F 60% |
| 107 | 14.39 to 14.90 | 0.55 | 0.17 | 0.647 | F 36% |
| 108 | 14.83 to 15.20 | 0.77 | 0.04 | 0.631 | O 38% |
| 109 | 15.21 to 15.58 | 0.72 | 0.04 | 0.619 | F 41% |
| 110 | 15.33 to 15.75 | 0.67 | 0.06 | 0.614 | O 42% |
| 111 | 15.54 to 15.98 | 0.92 | 0.17 | 0.606 | F 43% |
| 112 | 15.88 to 16.09 | 0.77 | 0.05 | 0.596 | O 41% |
| 113 | 16.33 to 16.51 | 0.58 | 0.09 | 0.581 | F 39% |
| 114 | 16.44 to 16.69 | 0.74 | 0.09 | 0.574 | F 43% |
| 115 | 16.61 to 16.82 | 0.66 | 0.11 | 0.570 | F 45% |
| 116 | 16.68 to 16.92 | 0.71 | 0.11 | 0.565 | F 39% |
| 117 | 16.87 to 17.08 | 0.88 | 0.11 | 0.560 | F 42% |
| 118 | 16.97 to 17.26 | 0.93 | 0.14 | 0.555 | O 39% |
| 119 | 17.22 to 17.63 | 0.85 | 0.07 | 0.545 | F 41% |
| 120 | 17.65 to 17.91 | 1.03 | 0.05 | 0.533 | F 47% |
| 121 | 17.82 to 18.09 | 1.01 | 0.06 | 0.526 | F 49% |
| 122 | 17.96 to 18.25 | 0.92 | 0.15 | 0.520 | F 56% |
| 123 | 18.15 to 18.44 | 0.92 | 0.12 | 0.512 | F 56% |
| 124 | 18.39 to 18.54 | 0.95 | 0.16 | 0.506 | F 55% |
| 125 | 18.53 to 18.74 | 0.94 | 0.14 | 0.501 | F 51% |
| 126 | 18.59 to 18.94 | 0.97 | 0.12 | 0.495 | F 42% |
| 127 | 18.79 to 19.22 | 0.86 | 0.11 | 0.487 | F 42% |
| 128 | 19.10 to 19.50 | 0.83 | 0.13 | 0.478 | F 44% |
| 129 | 19.44 to 19.77 | 0.87 | 0.08 | 0.467 | F 41% |
| 130 | 19.71 to 20.10 | 0.75 | 0.12 | 0.456 | Al 34% |
| 131 | 20.12 to 20.34 | 0.50 | 0.07 | 0.446 | F 51% |
| 132 | 20.27 to 20.51 | 0.57 | 0.07 | 0.440 | F 38% |
| 133 | 20.38 to 20.69 | 0.72 | 0.07 | 0.435 | O 67% |
| 134 | 20.60 to 20.91 | 0.69 | 0.06 | 0.428 | O 47% |
| 135 | 20.84 to 21.26 | 0.62 | 0.06 | 0.420 | O 37% |
| 136 | 21.17 to 21.54 | 0.66 | 0.09 | 0.410 | O 44% |
| 137 | 21.41 to 21.71 | 0.72 | 0.11 | 0.403 | O 46% |
| 138 | 21.72 to 22.07 | 0.72 | 0.11 | 0.393 | O 46% |
| 139 | 22.05 to 22.23 | 0.97 | 0.12 | 0.385 | O 55% |
| 140 | 22.39 to 22.74 | 0.62 | 0.09 | 0.373 | Al 42% |
| 141 | 22.75 to 23.33 | 0.56 | 0.04 | 0.360 | F 45% |
| 142 | 23.15 to 23.83 | 0.57 | 0.02 | 0.347 | Al 46% |
| 143 | 26.63 to 26.93 | 0.51 | 0.01 | 0.262 | O 68% |
| 144 | 26.87 to 27.61 | 0.51 | 0.02 | 0.253 | O 66% |

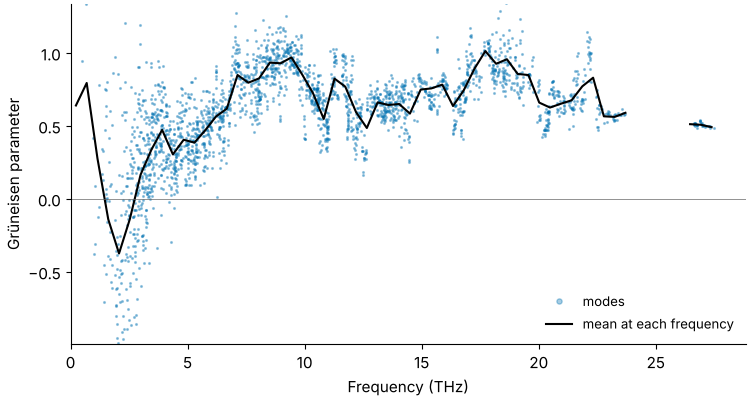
The volume Grüneisen parameters of 2,500 modes of S2 picked at random from the mesh, of which 14 lie outside the plot. A positive one softens as the crystal swells. Modes with a negative one hold 8.2% of the heat capacity at 300 K.

#### Expansion to first order

Warming at a fixed cell builds up a thermal pressure, positive in compression, whose slope with temperature is Σ c·γᵢ/V over the modes, where c is a mode's heat capacity. Letting the cell yield turns that into α = S·Σ c·γ/V. At 300 K, Cv = 2.3028 k per atom and V = 12.348 Å³ per atom, so Cv/V = 2.5749 MPa/K.

| Direction | γ, weighted by heat capacity | Thermal pressure's slope (MPa/K) | α (10⁻⁶/K) |
| --- | --- | --- | --- |
| xx | 0.568 | 1.463 | 3.25 |
| yy | 0.567 | 1.460 | 5.30 |
| zz | 0.541 | 1.393 | 12.30 |
| yz | −0.022 | −0.056 | 4.46 |
| xz | −0.060 | −0.155 | −2.83 |
| xy | 0.101 | 0.261 | 4.24 |

The first three add up to a volume coefficient of 20.9×10⁻⁶/K, and the shears are engineering strains. The tensor's principal values are 1.4, 6.4, 13.0×10⁻⁶/K. Zero-point motion alone swells the static cell by 0.77% in volume. The heat capacity at constant pressure adds T·V·α·C·α, which is 0.0083 k per atom at 300 K.

| T (K) | γ = αBV/Cv | α along a (10⁻⁶/K) | along b | along c | α volume | Volume over the static one (%) | Cp (J/(K mol of atoms)) |
| --- | --- | --- | --- | --- | --- | --- | --- |
| 30 | 0.231 | −0.47 | −0.28 | 1.22 | 0.54 | 0.770 | 1.163 |
| 40 | 0.271 | −0.71 | −0.37 | 2.11 | 1.16 | 0.771 | 2.124 |
| 50 | 0.314 | −0.88 | −0.35 | 3.04 | 1.99 | 0.772 | 3.149 |
| 75 | 0.399 | −0.95 | 0.05 | 5.20 | 4.57 | 0.780 | 5.697 |
| 100 | 0.452 | −0.61 | 0.69 | 6.92 | 7.34 | 0.795 | 8.078 |
| 125 | 0.483 | −0.08 | 1.40 | 8.24 | 9.94 | 0.817 | 10.234 |
| 150 | 0.503 | 0.51 | 2.08 | 9.24 | 12.27 | 0.845 | 12.147 |
| 200 | 0.524 | 1.65 | 3.27 | 10.65 | 16.06 | 0.916 | 15.260 |
| 250 | 0.535 | 2.57 | 4.17 | 11.57 | 18.84 | 1.003 | 17.550 |
| 300 | 0.541 | 3.25 | 4.83 | 12.20 | 20.85 | 1.103 | 19.216 |
| 350 | 0.545 | 3.77 | 5.32 | 12.65 | 22.32 | 1.211 | 20.436 |
| 400 | 0.548 | 4.15 | 5.68 | 12.98 | 23.40 | 1.326 | 21.343 |
| 450 | 0.550 | 4.43 | 5.95 | 13.23 | 24.21 | 1.445 | 22.030 |
| 500 | 0.551 | 4.66 | 6.16 | 13.41 | 24.83 | 1.567 | 22.562 |
| 600 | 0.553 | 4.96 | 6.44 | 13.67 | 25.70 | 1.820 | 23.315 |
| 700 | 0.554 | 5.16 | 6.63 | 13.84 | 26.26 | 2.080 | 23.815 |
| 800 | 0.555 | 5.30 | 6.75 | 13.96 | 26.63 | 2.345 | 24.166 |
| 900 | 0.555 | 5.39 | 6.84 | 14.04 | 26.90 | 2.613 | 24.427 |
| 1000 | 0.555 | 5.46 | 6.90 | 14.09 | 27.09 | 2.883 | 24.628 |

Under 30 K the mesh is too coarse for the few modes that count.

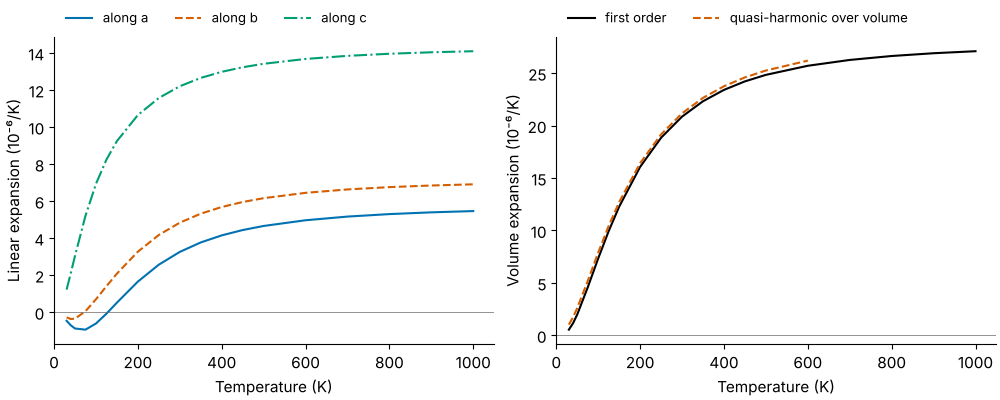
The coefficients of thermal expansion of S2, along the conventional cell's axes to first order (left) and of its volume (right). The quasi-harmonic curve ends where its least free energy leaves the volumes in the fit, or at 1,000 K.

#### The quasi-harmonic approximation over volume

At each of these volumes the cell's shape and the atoms were relaxed in the static potential, and the phonons were calculated again. Energies are in meV per atom, the static one being measured from the static minimum.

| Change (%) | Volume (Å³/atom) | Static energy | Static pressure (GPa) | Lowest mode (THz) | Mean (THz) | Phonons' free energy at 0 K | 300 K | 600 K | 900 K | In the fit |
| --- | --- | --- | --- | --- | --- | --- | --- | --- | --- | --- |
| −3.5 | 11.915 | 3.46 | 2.665 | 0.37 | 10.891 | 67.56 | 39.22 | −47.34 | −170.70 | yes |
| −2.0 | 12.101 | 1.09 | 1.449 | 0.36 | 10.783 | 66.89 | 38.30 | −48.83 | −172.82 | yes |
| −1.0 | 12.224 | 0.27 | 0.698 | 0.36 | 10.714 | 66.47 | 37.71 | −49.79 | −174.20 | yes |
| 0.0 | 12.348 | 0.00 | 0.000 | 0.35 | 10.648 | 66.06 | 37.13 | −50.75 | −175.57 | yes |
| 1.0 | 12.471 | 0.25 | −0.637 | 0.34 | 10.587 | 65.68 | 36.58 | −51.66 | −176.89 | yes |
| 2.0 | 12.595 | 0.96 | −1.179 | 0.29 | 10.533 | 65.34 | 36.08 | −52.51 | −178.10 | yes |
| 3.5 | 12.780 | 2.44 | −1.371 | 0.32 | 10.517 | 65.24 | 35.92 | −52.78 | −178.50 | no |
| 5.0 | 12.965 | 4.18 | −1.664 | 0.26 | 10.478 | 65.00 | 35.42 | −53.67 | −179.81 | no |
| 7.0 | 13.212 | 7.20 | −2.254 | 0.24 | 10.411 | 64.58 | 34.75 | −54.83 | −181.48 | no |
| 9.5 | 13.521 | 12.22 | −2.959 | 0.25 | 10.325 | 64.05 | 33.92 | −56.23 | −183.51 | no |

Modes that are imaginary or under 0.1 THz are left out of the sums, and take their entropy with them. So the fit uses the longest run of volumes round the static one in which a real lowest mode keeps a third of its frequency, the share that is left out changes by under 0.05%, the cell relaxed, and the results lie on smooth curves.

The static energy is fitted by a third-order Birch–Murnaghan curve, which gives the calculated pressures within 0.04 GPa, and the phonons' free energy by a parabola, which misses it at 300 K by at most 0.013 meV per atom. Their sum F is least at the equilibrium volume. There B = V·∂²F/∂V², α = (∂s/∂V)/B with s the entropy, and Cp = Cv + T·V·B·α².

| T (K) | Volume (Å³/atom) | B (GPa) | α volume (10⁻⁶/K) | The same to first order | Cp (J/(K mol of atoms)) |
| --- | --- | --- | --- | --- | --- |
| 0 | 12.4409 | 65.7 | 0.0 | 0.0 | 0.000 |
| 50 | 12.4414 | 65.6 | 2.6 | 2.0 | 3.166 |
| 75 | 12.4426 | 65.5 | 5.2 | 4.6 | 5.727 |
| 100 | 12.4446 | 65.3 | 7.9 | 7.3 | 8.118 |
| 125 | 12.4475 | 65.1 | 10.4 | 9.9 | 10.280 |
| 150 | 12.4510 | 65.0 | 12.7 | 12.3 | 12.197 |
| 200 | 12.4602 | 64.6 | 16.4 | 16.1 | 15.313 |
| 250 | 12.4713 | 64.2 | 19.2 | 18.8 | 17.602 |
| 300 | 12.4840 | 63.8 | 21.2 | 20.9 | 19.264 |
| 350 | 12.4976 | 63.4 | 22.6 | 22.3 | 20.478 |
| 400 | 12.5122 | 63.0 | 23.7 | 23.4 | 21.380 |
| 450 | 12.5273 | 62.7 | 24.6 | 24.2 | 22.062 |
| 500 | 12.5429 | 62.3 | 25.2 | 24.8 | 22.588 |
| 600 | 12.5753 | 61.6 | 26.2 | 25.7 | 23.332 |

By 700 K the least free energy has left the volumes in the fit, and no value is given.

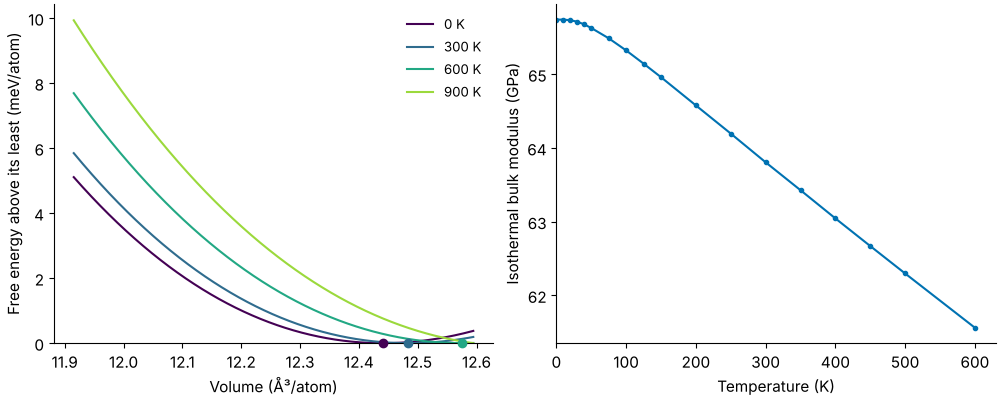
The fitted quasi-harmonic free energy of S2 against volume, each curve measured from its own lowest value, with a dot on each minimum that lies inside the range (left). The bulk modulus is the curvature at the minimum (right).

#### Error bars

The first-order calculation was repeated with a supercell of 1440 atoms, a mesh of 8×4×4 and strains of ±1.0%. Its lowest mode is 0.38 THz. At 300 K the two runs give the following.

| Run | α along a (10⁻⁶/K) | along b | along c | α volume | γ = αBV/Cv | Static B (GPa) | Cp (J/(K mol of atoms)) | Entropy (J/(K mol of atoms)) |
| --- | --- | --- | --- | --- | --- | --- | --- | --- |
| Main | 3.25 | 4.83 | 12.20 | 20.85 | 0.54 | 66.85 | 19.22 | 20.21 |
| Repeated | 3.37 | 4.86 | 12.09 | 20.79 | 0.54 | 66.89 | 19.22 | 20.21 |

The fit over volume was repeated without an outer volume.

| Fit | B (GPa) | α volume (10⁻⁶/K) |
| --- | --- | --- |
| All volumes | 63.80 | 21.16 |
| Without the smallest | 63.90 | 20.95 |

| Value | Source | Arithmetic | Change |
| --- | --- | --- | --- |
| Volume expansion, first order (10⁻⁶/K) | supercell, mesh and strain | 20.79 − 20.85 | −0.06 |
| Volume expansion, first order (10⁻⁶/K) | the two theories | 21.16 − 20.85 | 0.31 |
| Volume expansion, quasi-harmonic over volume (10⁻⁶/K) | the two theories | 20.85 − 21.16 | −0.31 |
| Volume expansion, quasi-harmonic over volume (10⁻⁶/K) | the fit's range | 20.95 − 21.16 | −0.21 |
| Grüneisen parameter, αBV/Cv | supercell, mesh and strain | 0.54 − 0.54 | 0.00 |
| Grüneisen parameter, αBV/Cv | the two theories | 0.31 × 0.0260, which is BV/Cv in 10⁶ K | 0.01 |
| Cp (J/(K mol of atoms)) | supercell, mesh and strain | 19.22 − 19.22 | 0.00 |
| Cp (J/(K mol of atoms)) | the expansion's bar | 2 × 0.32/20.85 × 0.07, which is Cp − Cv | 0.00 |
| Vibrational entropy (J/(K mol of atoms)) | supercell, mesh and strain | 20.21 − 20.21 | 0.00 |
| Static bulk modulus (GPa) | supercell, mesh and strain | 66.89 − 66.85 | 0.04 |
| Bulk modulus, quasi-harmonic over volume (GPa) | the fit's range | 63.90 − 63.80 | 0.10 |

A value's bar is the root of the sum of the squares of its changes, and at least one in the last place that is printed.

### The polymorph's values

| At 300 K | Value | Error bar | The bar covers |
| --- | --- | --- | --- |
| Volume expansion, first order (10⁻⁶/K) | 20.9 | ±0.3 | supercell, mesh and strain; the two theories |
| Volume expansion, quasi-harmonic over volume (10⁻⁶/K) | 21.2 | ±0.4 | the two theories; the fit's range |
| Grüneisen parameter, αBV/Cv | 0.54 | ±0.01 | supercell, mesh and strain; the two theories |
| Cp (J/(K mol of atoms)) | 19.22 | ±0.01 | supercell, mesh and strain; the expansion's bar |
| Vibrational entropy (J/(K mol of atoms)) | 20.21 | ±0.01 | supercell, mesh and strain |
| Static bulk modulus (GPa) | 66.8 | ±0.1 | supercell, mesh and strain |
| Bulk modulus, quasi-harmonic over volume (GPa) | 63.8 | ±0.1 | the fit's range |
| Cp (J/(g K)) | 0.501 | ±0.001 | supercell, mesh and strain; the expansion's bar |
| Debye temperature of the hot limit, from the mean square frequency (K) | 764 | not calculated | nothing |

The linear expansion of S2 at 300 K, to first order and in 10⁻⁶/K, is:

| Run | Along a | Along b | Along c | Least principal value | Middle | Greatest |
| --- | --- | --- | --- | --- | --- | --- |
| Main | 3.3 | 4.8 | 12.2 | 1.4 | 6.4 | 13.0 |
| Repeated with other settings | 3.4 | 4.9 | 12.1 | 1.5 | 6.3 | 13.0 |

No bar covers anharmonicity beyond the quasi-harmonic level or the functional's error. No separate long-range electric term is added to the phonons, so the splitting of longitudinal from transverse optical modes is missing at Γ and rough near it. Values above room temperature assume that the phase survives.

The route over volume fits a parabola to the phonons' free energy and entropy. On the same volumes, other polynomials give:

| T (K) | Fit | Volume expansion (10⁻⁶/K) | Bulk modulus (GPa) |
| --- | --- | --- | --- |
| 300 | Parabola, as above | 21.2 | 63.8 |
| 300 | Cubic | 20.1 | 66.6 |
| 300 | Quartic | 19.7 | 68.0 |

So these quasi-harmonic values hang on the fit's order, which no bar covers. The higher orders also follow the noise more, so they don't replace the parabola's.

## Thermal conductivity of the lattice of polymorph S2

The phonons here are calculated in the learned interatomic potential that was used for the structure search.

Phonons carry heat in two ways. Each mode travels as a particle until it is scattered, which gives κ = Σ c·v·v·τ/V from its heat capacity c, group velocity v and lifetime τ. Where branches lie closer together than their widths, heat also passes between them like a wave. That second part, the coherence, comes from the terms of the Green–Kubo formula that join two different branches at one wave vector, each weighted by a Lorentzian of their difference in frequency with the sum of their widths. It is negligible in simple crystals, but its share grows with temperature, and it can dominate in large or soft cells. Both need the modes' widths, and so the cubic part of the energy.

Polymorph S2's values are those of ordering S2 (P1, 48 atoms) alone. It stands for 100% of the weight at 300 K, which is its own and that of any other orderings that weren't calculated and are assigned to it. It is periodic, so disorder among the sites isn't included.

### Polymorph S2

The structure (48 atoms in the primitive cell) is at rest in the potential, and its harmonic constants come from a supercell of 3504 atoms.

#### How anharmonic it is

Six supercells were drawn at each temperature from the harmonic phonons' own distribution of displacements, with zero-point motion and without modes under 0.3 THz. The measure is the rms of the force that the harmonic constants miss, over the rms of the whole force. The test's supercell is smaller than the phonons', and has harmonic constants of its own. Perturbation theory is taken here to be rough where that passes 0.4.

| T (K) | All atoms | O | F | Al | Er |
| --- | --- | --- | --- | --- | --- |
| 100 | 0.199 | 0.155 | 0.212 | 0.211 | 0.187 |
| 300 | 0.234 | 0.210 | 0.237 | 0.245 | 0.234 |
| 600 | 0.303 | 0.266 | 0.318 | 0.290 | 0.336 |

#### Third-order force constants

Each atom of the primitive cell was moved by ±0.03 Å along each axis, together with each atom within 5.09 Å of it, in a supercell of 192 atoms. That took 80,496 supercells. From the force F on a third atom, Φ = −[F(+,+) − F(+,−) − F(−,+) + F(−,−)]/(4h²), where h is the step. The constants were kept for the 49,590 ordered sets of three atoms, the first in the primitive cell, that all lie within that range of one another. They should not depend on the order of the three, and averaging over the orders changed them by 0.39%. They should also sum to zero over any one atom, since moving the whole crystal costs nothing. The cut-off breaks that rule slightly, and restoring it changed them by 0.78%.

#### Widths

A mode decays into two others, or merges with one, at a rate given by the golden rule, and its width is that rate over 2π. The sum runs over a mesh of 96 wave vectors, of which 50 are distinct, with tetrahedra for the conservation of energy. Natural isotopes add a width that doesn't depend on temperature. Widths here are full widths in THz, and a lifetime is τ = 1/(2π × width). These are the optical modes at Γ. The rule fails for a mode that is wider than its frequency, and overstates the isotopes' width in a flat branch. No separate long-range electric term is added to the phonons, so the splitting of longitudinal from transverse optical modes is missing at Γ and rough near it.

| Mode | THz | Width at 100 K | 300 K | 600 K | From isotopes | Lifetime at 300 K (ps) |
| --- | --- | --- | --- | --- | --- | --- |
| 4 | 1.35 | 0.0042 | 0.0190 | 0.0404 | 0.0000 | 8.37 |
| 5 | 1.45 | 0.0067 | 0.0289 | 0.0609 | 0.0000 | 5.51 |
| 6 | 1.90 | 0.0149 | 0.0630 | 0.1330 | 0.0000 | 2.53 |
| 7 | 1.98 | 0.0092 | 0.0403 | 0.0855 | 0.0000 | 3.95 |
| 8 | 2.30 | 0.0073 | 0.0349 | 0.0751 | 0.0006 | 4.48 |
| 9 | 2.43 | 0.0133 | 0.0595 | 0.1265 | 0.0000 | 2.67 |
| 10 | 2.57 | 0.0106 | 0.0499 | 0.1069 | 0.0000 | 3.19 |
| 11 | 2.69 | 0.0104 | 0.0494 | 0.1057 | 0.0001 | 3.21 |
| 12 | 2.82 | 0.0168 | 0.0782 | 0.1669 | 0.0001 | 2.03 |
| 13 | 2.91 | 0.0110 | 0.0507 | 0.1086 | 0.0001 | 3.13 |
| 14 | 2.96 | 0.0090 | 0.0463 | 0.1018 | 0.0003 | 3.42 |
| 15 | 3.10 | 0.0126 | 0.0583 | 0.1249 | 0.0001 | 2.73 |
| 16 | 3.20 | 0.0083 | 0.0434 | 0.0954 | 0.0002 | 3.66 |
| 17 | 3.32 | 0.0154 | 0.0696 | 0.1486 | 0.0002 | 2.28 |
| 18 | 3.43 | 0.0152 | 0.0688 | 0.1477 | 0.0003 | 2.30 |
| 19 | 3.48 | 0.0117 | 0.0537 | 0.1153 | 0.0002 | 2.95 |
| 20 | 3.58 | 0.0107 | 0.0507 | 0.1093 | 0.0002 | 3.13 |
| 21 | 3.65 | 0.0126 | 0.0605 | 0.1309 | 0.0002 | 2.62 |
| 22 | 3.82 | 0.0188 | 0.0861 | 0.1831 | 0.0002 | 1.84 |
| 23 | 3.97 | 0.0185 | 0.0799 | 0.1693 | 0.0002 | 1.99 |
| 24 | 4.04 | 0.0190 | 0.0864 | 0.1847 | 0.0003 | 1.84 |
| 25 | 4.12 | 0.0177 | 0.0782 | 0.1679 | 0.0004 | 2.02 |
| 26 | 4.28 | 0.0267 | 0.1155 | 0.2443 | 0.0001 | 1.38 |
| 27 | 4.37 | 0.0214 | 0.0897 | 0.1896 | 0.0003 | 1.77 |
| 28 | 4.39 | 0.0202 | 0.0907 | 0.1953 | 0.0002 | 1.75 |
| 29 | 4.52 | 0.0227 | 0.0954 | 0.2035 | 0.0002 | 1.66 |
| 30 | 4.66 | 0.0209 | 0.0892 | 0.1909 | 0.0001 | 1.78 |
| 31 | 4.75 | 0.0289 | 0.1176 | 0.2482 | 0.0002 | 1.35 |
| 32 | 4.93 | 0.0197 | 0.0823 | 0.1752 | 0.0003 | 1.93 |
| 33 | 4.97 | 0.0241 | 0.1004 | 0.2130 | 0.0001 | 1.58 |
| 34 | 5.01 | 0.0285 | 0.1110 | 0.2335 | 0.0001 | 1.43 |
| 35 | 5.11 | 0.0291 | 0.1278 | 0.2764 | 0.0001 | 1.24 |
| 36 | 5.14 | 0.0289 | 0.1105 | 0.2324 | 0.0001 | 1.44 |
| 37 | 5.30 | 0.0345 | 0.1312 | 0.2751 | 0.0002 | 1.21 |
| 38 | 5.37 | 0.0298 | 0.1263 | 0.2698 | 0.0001 | 1.26 |
| 39 | 5.56 | 0.0439 | 0.1549 | 0.3212 | 0.0000 | 1.03 |
| 40 | 5.64 | 0.0272 | 0.1066 | 0.2247 | 0.0000 | 1.49 |
| 41 | 5.67 | 0.0282 | 0.1180 | 0.2535 | 0.0002 | 1.35 |
| 42 | 5.83 | 0.0388 | 0.1371 | 0.2847 | 0.0000 | 1.16 |
| 43 | 5.93 | 0.0417 | 0.1505 | 0.3131 | 0.0000 | 1.06 |
| 44 | 6.08 | 0.0429 | 0.1528 | 0.3175 | 0.0001 | 1.04 |
| 45 | 6.18 | 0.0401 | 0.1438 | 0.3000 | 0.0000 | 1.11 |
| 46 | 6.31 | 0.0394 | 0.1384 | 0.2886 | 0.0000 | 1.15 |
| 47 | 6.48 | 0.0364 | 0.1351 | 0.2837 | 0.0000 | 1.18 |
| 48 | 6.80 | 0.0564 | 0.1882 | 0.3896 | 0.0000 | 0.845 |
| 49 | 6.86 | 0.0473 | 0.1619 | 0.3362 | 0.0001 | 0.983 |
| 50 | 6.90 | 0.0590 | 0.1985 | 0.4120 | 0.0000 | 0.802 |
| 51 | 7.12 | 0.0486 | 0.1652 | 0.3426 | 0.0000 | 0.963 |
| 52 | 7.20 | 0.0450 | 0.1503 | 0.3117 | 0.0000 | 1.06 |
| 53 | 7.27 | 0.0722 | 0.2329 | 0.4790 | 0.0000 | 0.683 |
| 54 | 7.35 | 0.0478 | 0.1691 | 0.3545 | 0.0000 | 0.941 |
| 55 | 7.56 | 0.0458 | 0.1698 | 0.3598 | 0.0001 | 0.937 |
| 56 | 7.66 | 0.0610 | 0.1992 | 0.4127 | 0.0000 | 0.799 |
| 57 | 7.82 | 0.0480 | 0.1656 | 0.3463 | 0.0000 | 0.961 |
| 58 | 7.90 | 0.0543 | 0.1768 | 0.3655 | 0.0000 | 0.900 |
| 59 | 8.01 | 0.0573 | 0.1876 | 0.3890 | 0.0000 | 0.848 |
| 60 | 8.17 | 0.0556 | 0.1817 | 0.3774 | 0.0002 | 0.875 |
| 61 | 8.28 | 0.0613 | 0.2087 | 0.4393 | 0.0000 | 0.763 |
| 62 | 8.40 | 0.0825 | 0.2469 | 0.5054 | 0.0001 | 0.644 |
| 63 | 8.56 | 0.0736 | 0.2273 | 0.4682 | 0.0000 | 0.700 |
| 64 | 8.67 | 0.0788 | 0.2383 | 0.4902 | 0.0001 | 0.668 |
| 65 | 8.79 | 0.0593 | 0.1875 | 0.3883 | 0.0001 | 0.849 |
| 66 | 8.82 | 0.0566 | 0.1879 | 0.3964 | 0.0000 | 0.847 |
| 67 | 8.97 | 0.0575 | 0.1839 | 0.3822 | 0.0000 | 0.865 |
| 68 | 9.00 | 0.0766 | 0.2323 | 0.4787 | 0.0001 | 0.685 |
| 69 | 9.23 | 0.0771 | 0.2453 | 0.5104 | 0.0000 | 0.649 |
| 70 | 9.27 | 0.0777 | 0.2456 | 0.5105 | 0.0000 | 0.648 |
| 71 | 9.58 | 0.0870 | 0.2618 | 0.5387 | 0.0002 | 0.607 |
| 72 | 9.74 | 0.0746 | 0.2338 | 0.4868 | 0.0001 | 0.680 |
| 73 | 9.86 | 0.0845 | 0.2585 | 0.5355 | 0.0000 | 0.616 |
| 74 | 9.98 | 0.0724 | 0.2172 | 0.4457 | 0.0000 | 0.733 |
| 75 | 10.06 | 0.0754 | 0.2226 | 0.4581 | 0.0002 | 0.715 |
| 76 | 10.14 | 0.0720 | 0.2219 | 0.4605 | 0.0001 | 0.717 |
| 77 | 10.26 | 0.0841 | 0.2472 | 0.5101 | 0.0000 | 0.644 |
| 78 | 10.40 | 0.0760 | 0.2208 | 0.4520 | 0.0002 | 0.720 |
| 79 | 10.59 | 0.0783 | 0.2173 | 0.4399 | 0.0002 | 0.732 |
| 80 | 10.65 | 0.0782 | 0.2274 | 0.4638 | 0.0001 | 0.700 |
| 81 | 10.82 | 0.0865 | 0.2395 | 0.4859 | 0.0000 | 0.664 |
| 82 | 10.89 | 0.0612 | 0.1931 | 0.4041 | 0.0013 | 0.819 |
| 83 | 10.96 | 0.0680 | 0.1900 | 0.3870 | 0.0006 | 0.835 |
| 84 | 11.18 | 0.0641 | 0.2001 | 0.4185 | 0.0009 | 0.792 |
| 85 | 11.34 | 0.1133 | 0.3420 | 0.7065 | 0.0013 | 0.464 |
| 86 | 11.60 | 0.0933 | 0.2553 | 0.5156 | 0.0006 | 0.622 |
| 87 | 11.73 | 0.1044 | 0.3130 | 0.6471 | 0.0016 | 0.506 |
| 88 | 11.85 | 0.1067 | 0.3094 | 0.6328 | 0.0007 | 0.513 |
| 89 | 11.99 | 0.0792 | 0.2387 | 0.4934 | 0.0010 | 0.664 |
| 90 | 12.06 | 0.0657 | 0.1847 | 0.3760 | 0.0003 | 0.860 |
| 91 | 12.09 | 0.0919 | 0.2686 | 0.5484 | 0.0001 | 0.592 |
| 92 | 12.17 | 0.0851 | 0.2485 | 0.5100 | 0.0001 | 0.640 |
| 93 | 12.43 | 0.0661 | 0.1886 | 0.3855 | 0.0000 | 0.844 |
| 94 | 12.60 | 0.0917 | 0.2609 | 0.5313 | 0.0000 | 0.610 |
| 95 | 12.81 | 0.0835 | 0.2503 | 0.5154 | 0.0004 | 0.635 |
| 96 | 13.10 | 0.0895 | 0.2419 | 0.4883 | 0.0005 | 0.657 |
| 97 | 13.15 | 0.0815 | 0.2295 | 0.4678 | 0.0007 | 0.692 |
| 98 | 13.18 | 0.1022 | 0.2640 | 0.5283 | 0.0006 | 0.601 |
| 99 | 13.32 | 0.1038 | 0.2659 | 0.5315 | 0.0004 | 0.598 |
| 100 | 13.52 | 0.0846 | 0.2318 | 0.4698 | 0.0002 | 0.686 |
| 101 | 13.64 | 0.0876 | 0.2472 | 0.5025 | 0.0006 | 0.642 |
| 102 | 13.70 | 0.0822 | 0.2366 | 0.4837 | 0.0002 | 0.672 |
| 103 | 13.83 | 0.0884 | 0.2328 | 0.4692 | 0.0011 | 0.680 |
| 104 | 14.03 | 0.0782 | 0.1943 | 0.3857 | 0.0001 | 0.819 |
| 105 | 14.13 | 0.1126 | 0.2688 | 0.5290 | 0.0000 | 0.592 |
| 106 | 14.25 | 0.1048 | 0.2481 | 0.4880 | 0.0002 | 0.641 |
| 107 | 14.44 | 0.0655 | 0.1805 | 0.3664 | 0.0014 | 0.875 |
| 108 | 15.15 | 0.1761 | 0.4120 | 0.8116 | 0.0006 | 0.386 |
| 109 | 15.22 | 0.1159 | 0.2813 | 0.5561 | 0.0000 | 0.566 |
| 110 | 15.41 | 0.1060 | 0.2513 | 0.4939 | 0.0016 | 0.629 |
| 111 | 15.52 | 0.1853 | 0.4392 | 0.8593 | 0.0003 | 0.362 |
| 112 | 15.90 | 0.1336 | 0.3013 | 0.5872 | 0.0017 | 0.525 |
| 113 | 16.42 | 0.2134 | 0.4675 | 0.9006 | 0.0001 | 0.340 |
| 114 | 16.43 | 0.1618 | 0.3728 | 0.7294 | 0.0011 | 0.426 |
| 115 | 16.61 | 0.2130 | 0.4587 | 0.8810 | 0.0003 | 0.347 |
| 116 | 16.68 | 0.2084 | 0.4268 | 0.8103 | 0.0004 | 0.373 |
| 117 | 16.88 | 0.1924 | 0.4158 | 0.8016 | 0.0015 | 0.381 |
| 118 | 17.03 | 0.2182 | 0.4846 | 0.9391 | 0.0017 | 0.327 |
| 119 | 17.34 | 0.2050 | 0.4142 | 0.7847 | 0.0008 | 0.383 |
| 120 | 17.69 | 0.1708 | 0.3676 | 0.7109 | 0.0028 | 0.430 |
| 121 | 18.00 | 0.1781 | 0.3817 | 0.7336 | 0.0019 | 0.415 |
| 122 | 18.11 | 0.1699 | 0.3342 | 0.6282 | 0.0001 | 0.476 |
| 123 | 18.24 | 0.1479 | 0.2988 | 0.5652 | 0.0000 | 0.533 |
| 124 | 18.37 | 0.1602 | 0.3380 | 0.6512 | 0.0015 | 0.469 |
| 125 | 18.52 | 0.2215 | 0.4099 | 0.7583 | 0.0000 | 0.388 |
| 126 | 18.59 | 0.2312 | 0.4548 | 0.8541 | 0.0009 | 0.349 |
| 127 | 18.78 | 0.2006 | 0.3901 | 0.7304 | 0.0005 | 0.407 |
| 128 | 19.08 | 0.1936 | 0.4303 | 0.8310 | 0.0009 | 0.369 |
| 129 | 19.54 | 0.1543 | 0.2884 | 0.5336 | 0.0001 | 0.552 |
| 130 | 19.75 | 0.1859 | 0.3491 | 0.6466 | 0.0000 | 0.456 |
| 131 | 20.12 | 0.1121 | 0.1986 | 0.3639 | 0.0000 | 0.801 |
| 132 | 20.27 | 0.1549 | 0.2719 | 0.4962 | 0.0010 | 0.583 |
| 133 | 20.39 | 0.1962 | 0.3461 | 0.6319 | 0.0073 | 0.450 |
| 134 | 20.67 | 0.2094 | 0.3535 | 0.6367 | 0.0060 | 0.443 |
| 135 | 20.84 | 0.2244 | 0.3839 | 0.6950 | 0.0008 | 0.414 |
| 136 | 21.26 | 0.1122 | 0.2113 | 0.3914 | 0.0006 | 0.751 |
| 137 | 21.62 | 0.2197 | 0.3654 | 0.6534 | 0.0130 | 0.421 |
| 138 | 21.72 | 0.1235 | 0.2189 | 0.3991 | 0.0000 | 0.727 |
| 139 | 22.05 | 0.2089 | 0.3515 | 0.6293 | 0.0056 | 0.446 |
| 140 | 22.52 | 0.1702 | 0.2946 | 0.5305 | 0.0009 | 0.539 |
| 141 | 22.77 | 0.0750 | 0.1350 | 0.2466 | 0.0000 | 1.18 |
| 142 | 23.80 | 0.1797 | 0.3119 | 0.5607 | 0.0000 | 0.510 |
| 143 | 26.63 | 0.1744 | 0.2477 | 0.4158 | 0.0045 | 0.631 |
| 144 | 27.21 | 0.1816 | 0.2562 | 0.4281 | 0.0112 | 0.595 |

Over the whole mesh at 300 K, with the branches numbered by frequency and the means weighted by heat capacity:

| Branch | Mean THz | Heat capacity (kJ/(m³ K)) | Mean speed (km/s) | Mean width (THz) | Particle conductivity (mW/(m K)) |
| --- | --- | --- | --- | --- | --- |
| 1 | 1.40 | 22.9 | 1.531 | 0.0219 | 292.4 |
| 2 | 1.62 | 22.9 | 1.554 | 0.0250 | 351.3 |
| 3 | 1.84 | 22.9 | 1.369 | 0.0282 | 215.9 |
| 4 | 1.98 | 23.1 | 1.051 | 0.0315 | 93.0 |
| 5 | 2.12 | 23.1 | 1.201 | 0.0346 | 99.6 |
| 6 | 2.25 | 23.0 | 0.825 | 0.0380 | 32.0 |
| 7 | 2.35 | 23.0 | 0.854 | 0.0395 | 36.2 |
| 8 | 2.49 | 23.0 | 0.705 | 0.0395 | 23.7 |
| 9 | 2.59 | 23.0 | 0.649 | 0.0440 | 15.9 |
| 10 | 2.68 | 22.9 | 0.650 | 0.0454 | 17.5 |
| 11 | 2.77 | 22.9 | 0.570 | 0.0464 | 11.9 |
| 12 | 2.85 | 22.9 | 0.545 | 0.0498 | 9.4 |
| 13 | 2.96 | 22.9 | 0.500 | 0.0524 | 7.6 |
| 14 | 3.05 | 22.8 | 0.441 | 0.0521 | 5.9 |
| 15 | 3.15 | 22.8 | 0.460 | 0.0556 | 6.0 |
| 16 | 3.25 | 22.8 | 0.417 | 0.0559 | 5.7 |
| 17 | 3.34 | 22.7 | 0.412 | 0.0595 | 4.3 |
| 18 | 3.43 | 22.7 | 0.397 | 0.0604 | 4.3 |
| 19 | 3.51 | 22.7 | 0.352 | 0.0616 | 3.0 |
| 20 | 3.62 | 22.7 | 0.396 | 0.0622 | 3.8 |
| 21 | 3.70 | 22.6 | 0.378 | 0.0655 | 3.2 |
| 22 | 3.81 | 22.6 | 0.392 | 0.0691 | 3.4 |
| 23 | 3.90 | 22.6 | 0.351 | 0.0673 | 2.8 |
| 24 | 3.99 | 22.5 | 0.425 | 0.0720 | 3.8 |
| 25 | 4.09 | 22.5 | 0.324 | 0.0776 | 2.0 |
| 26 | 4.19 | 22.4 | 0.409 | 0.0807 | 3.7 |
| 27 | 4.30 | 22.4 | 0.363 | 0.0819 | 2.5 |
| 28 | 4.40 | 22.4 | 0.421 | 0.0878 | 2.9 |
| 29 | 4.52 | 22.3 | 0.321 | 0.0956 | 1.6 |
| 30 | 4.62 | 22.3 | 0.377 | 0.0953 | 2.2 |
| 31 | 4.74 | 22.2 | 0.340 | 0.1115 | 1.6 |
| 32 | 4.91 | 22.1 | 0.225 | 0.1087 | 0.7 |
| 33 | 5.00 | 22.1 | 0.264 | 0.1136 | 0.9 |
| 34 | 5.09 | 22.1 | 0.294 | 0.1130 | 1.1 |
| 35 | 5.17 | 22.0 | 0.323 | 0.1111 | 1.5 |
| 36 | 5.28 | 22.0 | 0.328 | 0.1169 | 1.4 |
| 37 | 5.37 | 21.9 | 0.250 | 0.1268 | 0.8 |
| 38 | 5.51 | 21.8 | 0.318 | 0.1216 | 1.3 |
| 39 | 5.64 | 21.8 | 0.309 | 0.1248 | 1.2 |
| 40 | 5.74 | 21.7 | 0.305 | 0.1211 | 1.1 |
| 41 | 5.85 | 21.7 | 0.371 | 0.1274 | 1.6 |
| 42 | 5.93 | 21.6 | 0.355 | 0.1287 | 1.4 |
| 43 | 6.06 | 21.6 | 0.422 | 0.1469 | 1.7 |
| 44 | 6.19 | 21.5 | 0.452 | 0.1468 | 2.0 |
| 45 | 6.33 | 21.4 | 0.398 | 0.1480 | 1.5 |
| 46 | 6.43 | 21.3 | 0.327 | 0.1536 | 1.0 |
| 47 | 6.55 | 21.3 | 0.275 | 0.1492 | 0.7 |
| 48 | 6.72 | 21.2 | 0.308 | 0.1640 | 0.8 |
| 49 | 6.86 | 21.1 | 0.254 | 0.1697 | 0.6 |
| 50 | 6.96 | 21.0 | 0.230 | 0.1755 | 0.4 |
| 51 | 7.09 | 21.0 | 0.247 | 0.2007 | 0.4 |
| 52 | 7.19 | 20.9 | 0.177 | 0.1816 | 0.2 |
| 53 | 7.31 | 20.8 | 0.141 | 0.1889 | 0.2 |
| 54 | 7.46 | 20.7 | 0.251 | 0.1866 | 0.4 |
| 55 | 7.60 | 20.6 | 0.270 | 0.1936 | 0.5 |
| 56 | 7.73 | 20.5 | 0.325 | 0.1916 | 0.7 |
| 57 | 7.83 | 20.5 | 0.292 | 0.1892 | 0.6 |
| 58 | 7.93 | 20.4 | 0.260 | 0.1908 | 0.5 |
| 59 | 8.03 | 20.3 | 0.296 | 0.1920 | 0.6 |
| 60 | 8.14 | 20.3 | 0.299 | 0.1886 | 0.6 |
| 61 | 8.26 | 20.2 | 0.339 | 0.2263 | 0.7 |
| 62 | 8.37 | 20.1 | 0.307 | 0.2144 | 0.6 |
| 63 | 8.51 | 20.0 | 0.370 | 0.2038 | 0.9 |
| 64 | 8.62 | 19.9 | 0.321 | 0.2045 | 0.7 |
| 65 | 8.74 | 19.8 | 0.349 | 0.2062 | 0.8 |
| 66 | 8.84 | 19.8 | 0.246 | 0.2171 | 0.4 |
| 67 | 8.97 | 19.7 | 0.359 | 0.2009 | 0.8 |
| 68 | 9.09 | 19.6 | 0.303 | 0.2243 | 0.5 |
| 69 | 9.20 | 19.5 | 0.248 | 0.2358 | 0.3 |
| 70 | 9.36 | 19.4 | 0.320 | 0.2405 | 0.6 |
| 71 | 9.50 | 19.3 | 0.383 | 0.2377 | 0.8 |
| 72 | 9.63 | 19.2 | 0.384 | 0.2332 | 0.9 |
| 73 | 9.76 | 19.1 | 0.335 | 0.2348 | 0.6 |
| 74 | 9.94 | 18.9 | 0.417 | 0.2029 | 1.1 |
| 75 | 10.07 | 18.8 | 0.246 | 0.2250 | 0.4 |
| 76 | 10.19 | 18.8 | 0.217 | 0.2243 | 0.3 |
| 77 | 10.31 | 18.7 | 0.246 | 0.2244 | 0.3 |
| 78 | 10.41 | 18.6 | 0.269 | 0.2274 | 0.4 |
| 79 | 10.53 | 18.5 | 0.173 | 0.2370 | 0.2 |
| 80 | 10.62 | 18.4 | 0.240 | 0.2463 | 0.3 |
| 81 | 10.76 | 18.3 | 0.252 | 0.2516 | 0.3 |
| 82 | 10.90 | 18.2 | 0.284 | 0.2332 | 0.4 |
| 83 | 11.02 | 18.1 | 0.224 | 0.2203 | 0.3 |
| 84 | 11.16 | 18.0 | 0.299 | 0.2289 | 0.5 |
| 85 | 11.31 | 17.9 | 0.321 | 0.2865 | 0.4 |
| 86 | 11.62 | 17.6 | 0.238 | 0.2858 | 0.3 |
| 87 | 11.75 | 17.5 | 0.175 | 0.2931 | 0.1 |
| 88 | 11.84 | 17.4 | 0.169 | 0.2714 | 0.1 |
| 89 | 11.98 | 17.3 | 0.283 | 0.2589 | 0.4 |
| 90 | 12.06 | 17.2 | 0.260 | 0.2448 | 0.3 |
| 91 | 12.20 | 17.1 | 0.373 | 0.2250 | 0.7 |
| 92 | 12.33 | 17.0 | 0.382 | 0.2363 | 0.7 |
| 93 | 12.53 | 16.8 | 0.278 | 0.2062 | 0.4 |
| 94 | 12.79 | 16.6 | 0.491 | 0.2621 | 1.0 |
| 95 | 13.00 | 16.4 | 0.418 | 0.2645 | 0.9 |
| 96 | 13.14 | 16.3 | 0.401 | 0.2549 | 0.7 |
| 97 | 13.24 | 16.2 | 0.306 | 0.2644 | 0.4 |
| 98 | 13.36 | 16.1 | 0.378 | 0.2727 | 0.6 |
| 99 | 13.48 | 16.0 | 0.396 | 0.2659 | 0.7 |
| 100 | 13.59 | 15.9 | 0.372 | 0.2638 | 0.6 |
| 101 | 13.73 | 15.8 | 0.340 | 0.2550 | 0.5 |
| 102 | 13.84 | 15.7 | 0.398 | 0.2685 | 0.6 |
| 103 | 13.96 | 15.6 | 0.437 | 0.2609 | 0.8 |
| 104 | 14.15 | 15.5 | 0.360 | 0.2646 | 0.6 |
| 105 | 14.27 | 15.4 | 0.565 | 0.2804 | 1.3 |
| 106 | 14.46 | 15.2 | 0.694 | 0.3050 | 1.6 |
| 107 | 14.61 | 15.1 | 0.545 | 0.2508 | 1.4 |
| 108 | 15.04 | 14.7 | 0.572 | 0.3098 | 1.1 |
| 109 | 15.36 | 14.4 | 0.449 | 0.3101 | 0.7 |
| 110 | 15.50 | 14.3 | 0.403 | 0.2982 | 0.6 |
| 111 | 15.70 | 14.1 | 0.433 | 0.3372 | 0.7 |
| 112 | 15.99 | 13.9 | 0.325 | 0.3371 | 0.3 |
| 113 | 16.40 | 13.5 | 0.243 | 0.3854 | 0.2 |
| 114 | 16.58 | 13.4 | 0.292 | 0.4059 | 0.2 |
| 115 | 16.70 | 13.3 | 0.290 | 0.4358 | 0.2 |
| 116 | 16.83 | 13.2 | 0.332 | 0.4266 | 0.3 |
| 117 | 16.96 | 13.0 | 0.338 | 0.4511 | 0.2 |
| 118 | 17.11 | 12.9 | 0.442 | 0.4240 | 0.4 |
| 119 | 17.37 | 12.7 | 0.517 | 0.3981 | 0.6 |
| 120 | 17.71 | 12.4 | 0.298 | 0.3595 | 0.3 |
| 121 | 17.91 | 12.3 | 0.268 | 0.3604 | 0.2 |
| 122 | 18.09 | 12.1 | 0.428 | 0.3624 | 0.4 |
| 123 | 18.30 | 11.9 | 0.380 | 0.3785 | 0.3 |
| 124 | 18.48 | 11.8 | 0.339 | 0.3661 | 0.3 |
| 125 | 18.62 | 11.7 | 0.421 | 0.3800 | 0.4 |
| 126 | 18.78 | 11.5 | 0.556 | 0.3727 | 0.7 |
| 127 | 19.03 | 11.3 | 0.648 | 0.3653 | 0.9 |
| 128 | 19.29 | 11.1 | 0.621 | 0.3518 | 1.0 |
| 129 | 19.61 | 10.9 | 0.626 | 0.3507 | 0.8 |
| 130 | 19.93 | 10.6 | 0.690 | 0.3320 | 1.1 |
| 131 | 20.25 | 10.4 | 0.352 | 0.2297 | 0.4 |
| 132 | 20.40 | 10.3 | 0.345 | 0.3070 | 0.3 |
| 133 | 20.57 | 10.1 | 0.487 | 0.3939 | 0.8 |
| 134 | 20.77 | 10.0 | 0.397 | 0.3617 | 0.3 |
| 135 | 21.03 | 9.8 | 0.445 | 0.3195 | 0.5 |
| 136 | 21.34 | 9.6 | 0.567 | 0.3040 | 0.8 |
| 137 | 21.55 | 9.4 | 0.412 | 0.2894 | 0.4 |
| 138 | 21.87 | 9.2 | 0.419 | 0.3028 | 0.5 |
| 139 | 22.15 | 9.0 | 0.292 | 0.3317 | 0.2 |
| 140 | 22.54 | 8.7 | 0.601 | 0.2394 | 0.9 |
| 141 | 22.97 | 8.4 | 1.003 | 0.1887 | 3.2 |
| 142 | 23.44 | 8.1 | 0.718 | 0.2103 | 1.3 |
| 143 | 26.72 | 6.1 | 0.420 | 0.2791 | 0.3 |
| 144 | 27.08 | 5.9 | 0.823 | 0.2648 | 1.1 |

The heat capacity comes to 2.57 MJ/(m³ K), and the last column to 1.35 W/(m K). The mean mode moves at 0.42 km/s and has a width of 0.19 THz, against a mean spacing between branches of 27.61/144 = 0.19 THz. Weighted by the particle conductivity, the median speed is 2.32 km/s, the median lifetime 9.4 ps and the median mean free path 25 nm.

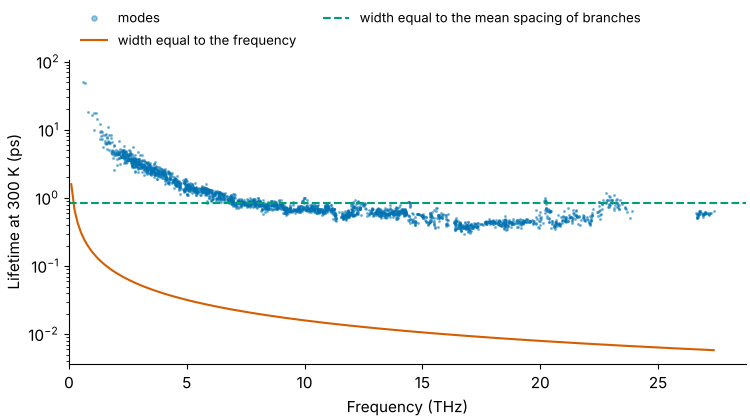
The lifetimes at 300 K of 2,500 modes of S2, picked at random from the mesh's distinct wave vectors. Modes below the dashed line overlap their neighbours, as do some above it where branches crowd. Below the solid line a mode would hardly oscillate, and none of those drawn lies there.

#### The conductivity

Conductivities are in W/(m K). x, y and z are the Cartesian axes in which the conventional cell's unit vectors are a = (1.000, 0.000, 0.000), b = (−0.105, 0.994, 0.000), c = (−0.193, −0.073, 0.979).

| T (K) | xx | yy | zz | yz | xz | xy | Mean as particles | Mean between branches | Mean in total | Width ÷ frequency, capped at 100%, mean by heat capacity |
| --- | --- | --- | --- | --- | --- | --- | --- | --- | --- | --- |
| 50 | 29.201 | 17.880 | 7.725 | −1.563 | 1.469 | 2.588 | 18.257 | 0.012 | 18.268 | 0.1% |
| 100 | 8.901 | 5.581 | 2.450 | −0.437 | 0.383 | 0.802 | 5.558 | 0.086 | 5.644 | 0.5% |
| 150 | 5.118 | 3.267 | 1.513 | −0.240 | 0.197 | 0.438 | 3.114 | 0.185 | 3.299 | 0.9% |
| 200 | 3.706 | 2.413 | 1.181 | −0.168 | 0.125 | 0.293 | 2.156 | 0.278 | 2.433 | 1.3% |
| 300 | 2.586 | 1.755 | 0.944 | −0.112 | 0.065 | 0.165 | 1.346 | 0.415 | 1.762 | 2.1% |
| 400 | 2.121 | 1.490 | 0.861 | −0.090 | 0.038 | 0.108 | 0.987 | 0.504 | 1.491 | 2.8% |
| 500 | 1.865 | 1.348 | 0.824 | −0.078 | 0.024 | 0.077 | 0.782 | 0.564 | 1.345 | 3.5% |
| 600 | 1.701 | 1.257 | 0.805 | −0.070 | 0.015 | 0.058 | 0.648 | 0.606 | 1.255 | 4.2% |
| 750 | 1.542 | 1.171 | 0.792 | −0.063 | 0.006 | 0.040 | 0.517 | 0.652 | 1.169 | 5.2% |
| 900 | 1.438 | 1.115 | 0.789 | −0.058 | 0.001 | 0.030 | 0.430 | 0.684 | 1.114 | 6.3% |

At 300 K the principal values are 0.924, 1.74 and 2.62, and the terms between branches give 24% of the mean. From 300 to 600 K the mean goes as T to the power −0.49, where particles with a classical heat capacity would give −1. The value at 50 K hangs on few modes, and is the least sure.

With the heat capacity C, the mean conductivity gives the diffusivity κ/C, which sets how fast a change of temperature spreads, and the effusivity √(κC), which sets how much heat a surface takes up.

| T (K) | κ (W/(m K)) | C (MJ/(m³ K)) | Diffusivity (mm²/s) | Effusivity (W √s/(m² K)) |
| --- | --- | --- | --- | --- |
| 100 | 5.64 | 1.09 | 5.20 | 2470 |
| 300 | 1.76 | 2.57 | 0.684 | 2130 |
| 600 | 1.25 | 3.11 | 0.404 | 1970 |

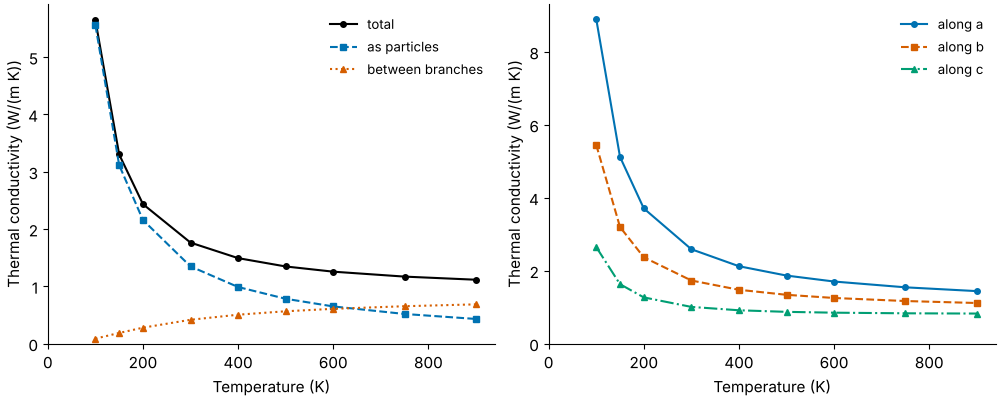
The lattice's thermal conductivity of S2, from the first run (on a mesh, with Lorentzian lines), as the mean over directions with its two parts (left), and in total along the conventional cell's axes (right).

#### Which phonons carry it

| Frequency (THz) | Particle conductivity at 300 K (mW/(m K)) |
| --- | --- |
| 0.00 to 1.38 | 591.1 |
| 1.38 to 2.76 | 593.4 |
| 2.76 to 4.13 | 70.5 |
| 4.13 to 5.51 | 21.2 |
| 5.51 to 6.89 | 14.3 |
| 6.89 to 8.27 | 5.6 |
| 8.27 to 9.64 | 7.0 |
| 9.64 to 11.02 | 4.8 |
| 11.02 to 12.40 | 3.7 |
| 12.40 to 13.78 | 5.8 |
| 13.78 to 15.16 | 7.4 |
| 15.16 to 16.53 | 2.5 |
| 16.53 to 17.91 | 2.2 |
| 17.91 to 19.29 | 3.5 |
| 19.29 to 20.67 | 4.1 |
| 20.67 to 22.05 | 2.4 |
| 22.05 to 23.42 | 4.7 |
| 23.42 to 24.80 | 0.9 |
| 24.80 to 26.18 | 0.0 |
| 26.18 to 27.56 | 1.4 |

| Mean free path up to (nm) | Share of the particle conductivity |
| --- | --- |
| 0.24 | 0.9% |
| 0.48 | 3.4% |
| 0.96 | 6.6% |
| 1.9 | 10.2% |
| 3.9 | 16.0% |
| 7.7 | 24.2% |
| 15 | 37.5% |
| 31 | 57.9% |
| 62 | 79.0% |
| 124 | 95.8% |

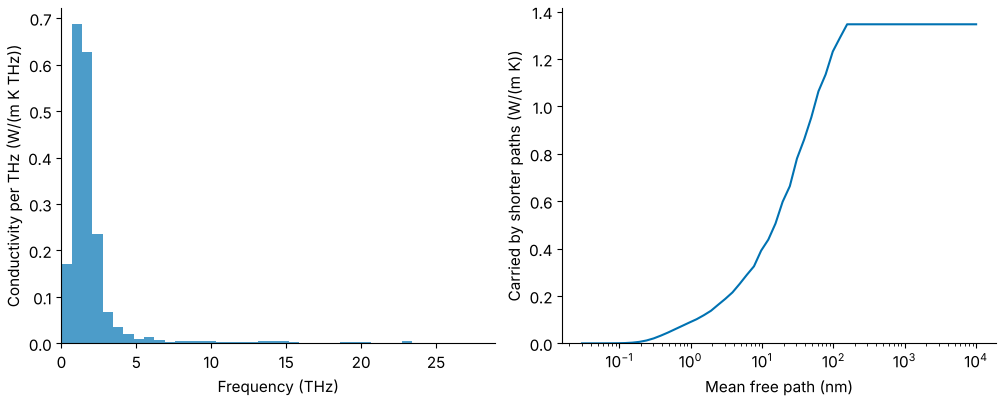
Which phonons of S2 carry the particle part of the conductivity at 300 K, by frequency (left) and accumulated over mean free path (right). Half of it comes from under 1.4 THz, and half from paths shorter than 25 nm.

Walls a distance L apart add a rate of about v/L to each mode. This is the mean conductivity with them, taking the terms between branches as unchanged, beside that of an isotopically pure crystal.

| T (K) | Large crystal | L = 10 nm | L = 30 nm | L = 100 nm | L = 1,000 nm | No isotopes |
| --- | --- | --- | --- | --- | --- | --- |
| 100 | 5.64 | 0.890 | 1.63 | 2.78 | 4.88 | 5.67 |
| 300 | 1.76 | 0.926 | 1.19 | 1.46 | 1.72 | 1.76 |
| 600 | 1.25 | 0.947 | 1.07 | 1.17 | 1.24 | 1.26 |

#### Convergence

At 300 K, as means over directions in W/(m K):

| Run | Wave vectors | Range of the constants (Å) | As particles | Between branches | Total |
| --- | --- | --- | --- | --- | --- |
| Main | 96 | 5.09 | 1.346 | 0.415 | 1.762 |
| Coarser mesh | 36 | 5.09 | 1.067 | 0.424 | 1.492 |
| Coarser mesh and shorter range | 36 | 4.17 | 0.996 | 0.427 | 1.424 |

The runs' differences give an error bar on the mean at 300 K. Where the finer mesh gives more, what a mesh misses is taken to go as its spacing.

| Source | Arithmetic | Change (W/(m K)) |
| --- | --- | --- |
| Mesh, carried on to an endless one | (1.762 − 1.492)/(∛(96/36) − 1) | 0.698 |
| Range of the constants | 1.424 − 1.492 | −0.068 |

The root of the sum of their squares is 0.701 W/(m K).

A finite mesh misses the longest sound waves, and relaxation times treat collisions that keep the crystal momentum as if they resisted the flow. Both tend to make the value too low, and leaving out four-phonon scattering and defects makes it too high.

### The polymorph's values

At 300 K the mean is 1.8 ± 0.7 W/(m K). That bar is the mean's alone, and covers the mesh and the range of the third-order constants, but those constants weren't tested against DFT for S2. It doesn't cover the harmonic supercell's size, four-phonon scattering, the shift of frequencies with temperature or defects, which may matter more.

At 300 K S2 conducts 2.59, 1.73 and 1.01 W/(m K) along its conventional axes a, b and c. Half of its particle part comes from mean free paths under 25 nm, and grains of 30 nm would bring the mean down to 1.19 W/(m K).

In S2 a coarser mesh changes the value at 300 K by −15%, so it isn't converged to better than that. No separate long-range electric term is added to the phonons, so the splitting of longitudinal from transverse optical modes is missing at Γ and rough near it. The values are for a perfect crystal, and assume that the phase survives at each temperature.



## Inelastic neutron scattering of polymorph S2

The phonons here are calculated in the learned interatomic potential that was used for the structure search.

A neutron that creates a phonon loses that phonon's energy, so the scattering at each momentum transfer Q maps the spectrum. For one mode of angular frequency ω and eigenvector e, the strength is |Σ b·exp(−Q·U·Q/2)·(Q·e)/√m|²·(n + 1)·ħ/(2ω). Σ runs over the primitive cell's N atoms, b is the natural element's coherent scattering length in pymatgen's table, U the atom's mean square displacement, m its mass and n the mode's occupation. The dynamical matrix is taken at Q with the atoms' positions in its phases, so e already holds the phase factor through which the atoms interfere. S(Q, E) is the sum of the strengths in an energy bin, averaged over the directions of Q, and divided by N and by the bin's width. Modes under 0.1 THz are left out.

Polymorph S2's values are those of ordering S2 (P1, 48 atoms) alone. It stands for 100% of the weight at 300 K, which is its own and that of any other orderings that weren't calculated and are assigned to it. It is periodic, so disorder among the sites isn't included.

### Polymorph S2

The phonons are the learned potential's, from a supercell of 3504 atoms. In each of 40 shells of Q, 0.25 1/Å thick, 100 vectors were drawn at random. The table gives S(Q, E) in thousandths of fm² per meV and atom, averaged over ranges of Q in 1/Å. Empty rows are skipped. Below the optical modes the scattering comes from few of the vectors, and is the least sure. Warming fills the low modes, but its thermal factor also weakens every one-phonon line, so the warm spectrum can lie under the cold one at high energies.

| Energy (meV) | 20 K, Q 0 to 2 | 20 K, Q 2 to 4 | 20 K, Q 4 to 6 | 20 K, Q 6 to 8 | 20 K, Q 8 to 10 | 300 K, Q 2 to 10 |
| --- | --- | --- | --- | --- | --- | --- |
| 0.0 to 2.6 | 0.1 | 2.1 | 6.1 | 25.4 | 12.9 | 87.8 |
| 2.6 to 5.2 | 0.4 | 6.0 | 13.7 | 33.1 | 48.7 | 116.0 |
| 5.2 to 7.7 | 0.9 | 14.0 | 33.0 | 67.9 | 102.4 | 166.8 |
| 7.7 to 10.3 | 1.6 | 26.0 | 61.0 | 114.9 | 168.7 | 212.8 |
| 10.3 to 12.9 | 1.9 | 31.7 | 73.9 | 131.2 | 200.5 | 199.6 |
| 12.9 to 15.5 | 1.8 | 27.3 | 65.9 | 113.3 | 161.5 | 145.4 |
| 15.5 to 18.1 | 1.6 | 21.2 | 53.5 | 91.2 | 137.3 | 104.9 |
| 18.1 to 20.7 | 1.4 | 17.9 | 45.7 | 79.4 | 115.9 | 79.6 |
| 20.7 to 23.2 | 1.7 | 19.6 | 48.5 | 83.6 | 122.8 | 78.7 |
| 23.2 to 25.8 | 1.6 | 17.4 | 43.5 | 74.5 | 106.9 | 65.6 |
| 25.8 to 28.4 | 1.7 | 13.6 | 35.1 | 60.0 | 87.6 | 49.8 |
| 28.4 to 31.0 | 1.7 | 13.2 | 34.8 | 61.7 | 85.4 | 47.3 |
| 31.0 to 33.6 | 1.5 | 12.7 | 34.1 | 60.4 | 84.4 | 44.9 |
| 33.6 to 36.1 | 1.6 | 11.2 | 28.8 | 53.4 | 74.8 | 38.7 |
| 36.1 to 38.7 | 1.6 | 9.7 | 26.7 | 45.8 | 67.4 | 33.5 |
| 38.7 to 41.3 | 1.2 | 7.1 | 20.5 | 36.5 | 51.0 | 25.6 |
| 41.3 to 43.9 | 1.9 | 9.8 | 26.5 | 46.6 | 71.4 | 33.0 |
| 43.9 to 46.5 | 1.2 | 7.2 | 19.7 | 35.5 | 52.6 | 25.4 |
| 46.5 to 49.1 | 0.8 | 5.9 | 16.6 | 28.6 | 42.7 | 20.9 |
| 49.1 to 51.6 | 0.9 | 6.5 | 17.2 | 31.6 | 45.9 | 21.6 |
| 51.6 to 54.2 | 0.6 | 4.1 | 11.3 | 21.3 | 30.1 | 14.3 |
| 54.2 to 56.8 | 1.0 | 7.2 | 18.9 | 33.5 | 50.1 | 22.9 |
| 56.8 to 59.4 | 1.0 | 5.8 | 15.5 | 28.5 | 41.7 | 19.0 |
| 59.4 to 62.0 | 0.4 | 2.7 | 6.4 | 11.9 | 17.9 | 8.1 |
| 62.0 to 64.5 | 0.6 | 3.0 | 7.9 | 15.3 | 21.6 | 10.1 |
| 64.5 to 67.1 | 0.5 | 2.6 | 6.7 | 12.6 | 18.4 | 8.6 |
| 67.1 to 69.7 | 0.8 | 3.6 | 9.7 | 17.1 | 27.2 | 11.8 |
| 69.7 to 72.3 | 0.8 | 3.3 | 9.0 | 16.2 | 24.6 | 10.9 |
| 72.3 to 74.9 | 0.6 | 2.4 | 6.3 | 12.1 | 19.1 | 8.0 |
| 74.9 to 77.5 | 0.9 | 3.4 | 8.8 | 16.7 | 26.0 | 10.8 |
| 77.5 to 80.0 | 0.4 | 2.2 | 5.3 | 9.5 | 15.2 | 6.4 |
| 80.0 to 82.6 | 0.3 | 1.6 | 4.0 | 6.9 | 11.5 | 4.8 |
| 82.6 to 85.2 | 0.7 | 2.7 | 7.1 | 13.1 | 18.6 | 8.4 |
| 85.2 to 87.8 | 0.5 | 2.4 | 6.2 | 10.7 | 16.9 | 7.4 |
| 87.8 to 90.4 | 0.4 | 2.2 | 5.1 | 9.2 | 14.1 | 6.2 |
| 90.4 to 92.9 | 0.4 | 1.6 | 4.1 | 7.5 | 12.5 | 5.3 |
| 92.9 to 95.5 | 0.2 | 1.2 | 2.5 | 4.6 | 6.8 | 2.9 |
| 95.5 to 98.1 | 0.1 | 0.8 | 1.6 | 3.2 | 4.8 | 1.9 |
| 98.1 to 100.7 | 0.0 | 0.1 | 0.1 | 0.2 | 0.4 | 0.1 |
| 108.4 to 111.0 | 0.1 | 0.8 | 1.7 | 3.4 | 4.9 | 2.1 |
| 111.0 to 113.6 | 0.1 | 0.8 | 1.7 | 3.5 | 5.6 | 2.3 |
| 113.6 to 116.2 | 0.0 | 0.0 | 0.0 | 0.1 | 0.2 | 0.1 |

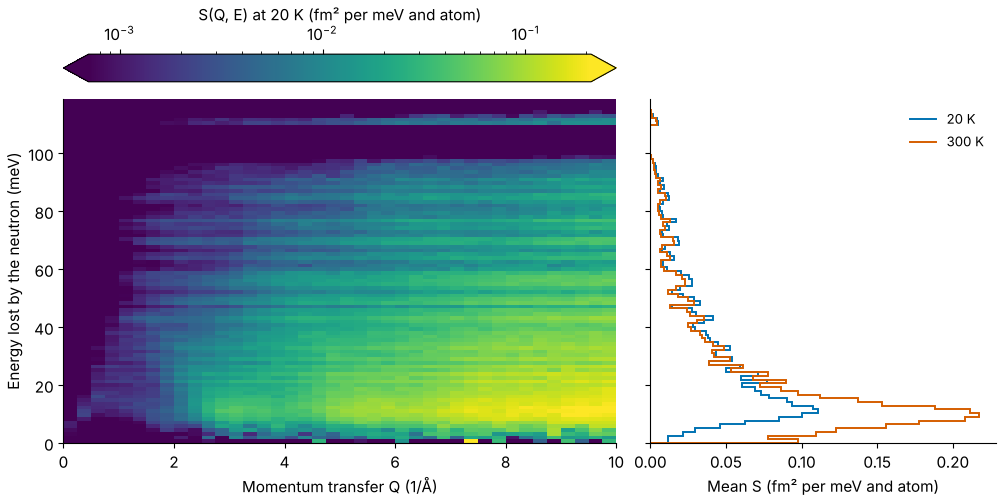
The coherent one-phonon scattering by a powder of S2 at 20 K (left, on a logarithmic scale), and its mean over Q from 2 to 10 1/Å at two temperatures (right). The speckle comes from sampling 100 vectors in each shell of Q.

These are the peaks of the mean spectrum at 20 K. A peak is a bin, 1.29 meV wide, that stands over three combined standard errors above the dip between it and any higher one. The search starts after the first bin that lies wholly above 0.1 THz, and at most the ten highest are listed.

| Energy (meV) | THz | S (fm² per meV and atom) | Standard error of S over ten batches of directions |
| --- | --- | --- | --- |
| 11.0 | 2.65 | 0.1110 | ±0.0016 |
| 21.3 | 5.15 | 0.0771 | ±0.0008 |
| 23.9 | 5.77 | 0.0714 | ±0.0013 |
| 26.5 | 6.40 | 0.0594 | ±0.0005 |
| 29.0 | 7.02 | 0.0541 | ±0.0005 |
| 32.9 | 7.96 | 0.0524 | ±0.0006 |
| 43.2 | 10.46 | 0.0415 | ±0.0006 |
| 48.4 | 11.70 | 0.0329 | ±0.0004 |
| 54.9 | 13.27 | 0.0275 | ±0.0004 |
| 69.1 | 16.70 | 0.0191 | ±0.0003 |

### Limits

The bars cover the sampling alone. Incoherent scattering, absorption, scattering by several phonons and the modes' widths are left out, as is which Q and E an instrument can reach. No separate long-range electric term is added to the phonons, so the splitting of longitudinal from transverse optical modes is missing at Γ and rough near it.

## Powder patterns and thermal motion of polymorph S2

DFT here is VASP in r²SCAN+rVV10.

The phonons here are calculated in the learned interatomic potential that was used for the structure search.

A powder pattern is how a laboratory would recognise the phase. The lines' places follow from the cell by Bragg's law, λ = 2d sin θ, and their strengths from the structure factor F = Σ f·exp(−2π² g·U·g)·exp(2πi g·r), summed over the atoms. Here g is the reciprocal vector of length 1/d, r an atom's place, U its tensor of mean square displacements, and f its scattering strength. For X-rays f starts at the atomic number and falls with sin θ/λ, and for neutrons it's a fixed length, which doesn't grow with the atomic number. Both come from standard tables for neutral, natural atoms. The wavelength is set to λ = 1.5406 Å (copper Kα₁) throughout.

Polymorph S2's values are those of ordering S2 (P1, 48 atoms) alone. It stands for 100% of the weight at 300 K, which is its own and that of any other orderings that weren't calculated and are assigned to it. It is periodic, so disorder among the sites isn't included.

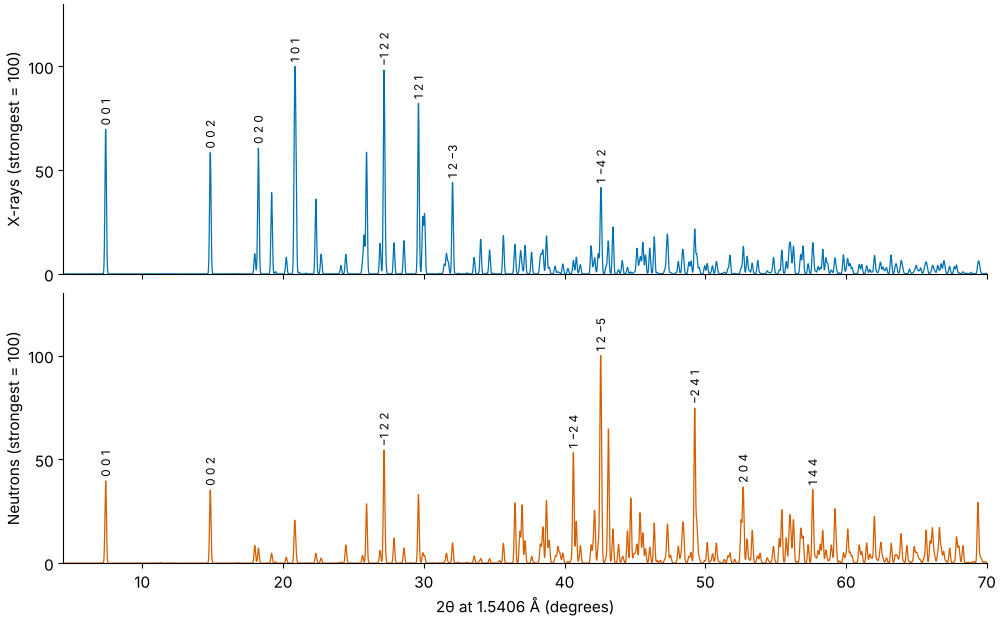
The calculated powder pattern of S2, for X-rays (top) and neutrons (bottom). Lines are given a full width of 0.12°, and some strong peaks are labelled, in the conventional cell of S2, by the reflection that adds the most at their top.

### Polymorph S2

DFT's static cell, in P1, has a = 5.048, b = 9.768 and c = 12.140 Å, with α = 93.0°, β = 101.3° and γ = 96.2°. The thermal strain comes from the learned potential's phonons in twelve strained cells. To first order it is the elastic compliance times Σ E·γ/V, where E is a mode's energy with its zero-point part, γ its Grüneisen tensor and V the volume. At 300 K that gives 0.27%, 0.30% and 0.51% along a, b and c. The cell then has a = 5.061, b = 9.798 and c = 12.202 Å, with α = 93.0°, β = 101.3° and γ = 96.2°, which is 1.1% larger in volume. The fractional coordinates are left as DFT's.

#### Thermal motion

An atom of mass m has U = Σ E·e·e*/(m·ω²), averaged over the mesh's wave vectors and summed over the branches, where E is a mode's energy with its zero-point part and e the atom's part of its eigenvector. These come from the learned potential's harmonic phonons, on a mesh of 12×6×4. A finite mesh misses a little of the longest waves' motion. At 300 K the distinct sites have the following, in Å², with B = 8π²U for the mean.

| Element and Wyckoff letter | x | y | z | Least U | Middle | Greatest | Mean U | B |
| --- | --- | --- | --- | --- | --- | --- | --- | --- |
| O a | 0.2094 | 0.9254 | 0.8931 | 0.0044 | 0.0053 | 0.0068 | 0.0055 | 0.43 |
| O a | 0.4327 | 0.4624 | 0.1114 | 0.0053 | 0.0060 | 0.0121 | 0.0078 | 0.62 |
| O a | 0.2381 | 0.1746 | 0.9515 | 0.0047 | 0.0064 | 0.0092 | 0.0068 | 0.54 |
| O a | 0.7322 | 0.4277 | 0.9437 | 0.0043 | 0.0052 | 0.0082 | 0.0059 | 0.46 |
| O a | 0.2151 | 0.4592 | 0.8988 | 0.0041 | 0.0063 | 0.0075 | 0.0059 | 0.47 |
| O a | 0.3827 | 0.9704 | 0.1135 | 0.0053 | 0.0057 | 0.0123 | 0.0078 | 0.61 |
| O a | 0.7351 | 0.9593 | 0.9432 | 0.0042 | 0.0061 | 0.0084 | 0.0062 | 0.49 |
| O a | 0.7088 | 0.6680 | 0.8928 | 0.0047 | 0.0065 | 0.0081 | 0.0064 | 0.51 |
| F a | 0.2890 | 0.0940 | 0.4077 | 0.0065 | 0.0086 | 0.0208 | 0.0119 | 0.94 |
| F a | 0.5078 | 0.4190 | 0.5197 | 0.0058 | 0.0128 | 0.0161 | 0.0116 | 0.91 |
| F a | 0.7229 | 0.4296 | 0.7343 | 0.0058 | 0.0074 | 0.0167 | 0.0100 | 0.79 |
| F a | 0.5181 | 0.3305 | 0.3040 | 0.0068 | 0.0146 | 0.0191 | 0.0135 | 1.07 |
| F a | 0.7407 | 0.1748 | 0.0754 | 0.0051 | 0.0111 | 0.0152 | 0.0104 | 0.83 |
| F a | 0.2843 | 0.6043 | 0.4201 | 0.0064 | 0.0087 | 0.0190 | 0.0114 | 0.90 |
| F a | 0.1938 | 0.4170 | 0.6594 | 0.0059 | 0.0096 | 0.0192 | 0.0116 | 0.91 |
| F a | 0.9966 | 0.3817 | 0.4505 | 0.0055 | 0.0143 | 0.0172 | 0.0123 | 0.97 |
| F a | 0.9578 | 0.4038 | 0.2055 | 0.0069 | 0.0112 | 0.0174 | 0.0119 | 0.94 |
| F a | 0.0918 | 0.1389 | 0.7446 | 0.0054 | 0.0073 | 0.0245 | 0.0124 | 0.98 |
| F a | 0.9649 | 0.6140 | 0.5548 | 0.0059 | 0.0118 | 0.0153 | 0.0110 | 0.87 |
| F a | 0.7156 | 0.1746 | 0.8452 | 0.0047 | 0.0159 | 0.0209 | 0.0138 | 1.09 |
| F a | 0.7310 | 0.1001 | 0.3198 | 0.0062 | 0.0141 | 0.0191 | 0.0132 | 1.04 |
| F a | 0.7365 | 0.5976 | 0.3270 | 0.0064 | 0.0148 | 0.0179 | 0.0130 | 1.03 |
| F a | 0.2080 | 0.9106 | 0.6514 | 0.0058 | 0.0099 | 0.0194 | 0.0117 | 0.92 |
| F a | 0.7559 | 0.9309 | 0.7367 | 0.0054 | 0.0075 | 0.0177 | 0.0102 | 0.80 |
| F a | 0.5001 | 0.8262 | 0.3057 | 0.0065 | 0.0151 | 0.0191 | 0.0136 | 1.07 |
| F a | 0.8257 | 0.6443 | 0.1029 | 0.0063 | 0.0082 | 0.0212 | 0.0119 | 0.94 |
| F a | 0.5174 | 0.9169 | 0.5175 | 0.0060 | 0.0135 | 0.0172 | 0.0122 | 0.96 |
| F a | 0.4702 | 0.1562 | 0.6092 | 0.0073 | 0.0094 | 0.0127 | 0.0098 | 0.78 |
| F a | 0.0014 | 0.8747 | 0.4435 | 0.0057 | 0.0138 | 0.0173 | 0.0123 | 0.97 |
| F a | 0.9000 | 0.9075 | 0.1905 | 0.0065 | 0.0137 | 0.0207 | 0.0137 | 1.08 |
| F a | 0.0828 | 0.6571 | 0.7748 | 0.0046 | 0.0115 | 0.0127 | 0.0096 | 0.76 |
| F a | 0.9605 | 0.1095 | 0.5371 | 0.0058 | 0.0118 | 0.0157 | 0.0111 | 0.88 |
| F a | 0.3298 | 0.6964 | 0.0104 | 0.0047 | 0.0168 | 0.0201 | 0.0139 | 1.10 |
| F a | 0.4766 | 0.6579 | 0.6229 | 0.0077 | 0.0099 | 0.0104 | 0.0093 | 0.74 |
| Al a | 0.9606 | 0.0463 | 0.8504 | 0.0043 | 0.0044 | 0.0065 | 0.0051 | 0.40 |
| Al a | 0.6645 | 0.4563 | 0.2336 | 0.0054 | 0.0073 | 0.0095 | 0.0074 | 0.58 |
| Al a | 0.2301 | 0.5116 | 0.5407 | 0.0050 | 0.0059 | 0.0074 | 0.0061 | 0.48 |
| Al a | 0.4755 | 0.0484 | 0.9939 | 0.0041 | 0.0044 | 0.0058 | 0.0048 | 0.38 |
| Al a | 0.9088 | 0.5372 | 0.8487 | 0.0040 | 0.0044 | 0.0065 | 0.0050 | 0.39 |
| Al a | 0.6180 | 0.9557 | 0.2331 | 0.0051 | 0.0079 | 0.0084 | 0.0072 | 0.57 |
| Al a | 0.2317 | 0.0080 | 0.5329 | 0.0049 | 0.0059 | 0.0080 | 0.0063 | 0.50 |
| Al a | 0.5332 | 0.5550 | 0.9950 | 0.0042 | 0.0046 | 0.0065 | 0.0051 | 0.40 |
| Er a | 0.0595 | 0.3313 | 0.0382 | 0.0041 | 0.0044 | 0.0063 | 0.0049 | 0.39 |
| Er a | 0.6572 | 0.2327 | 0.4657 | 0.0048 | 0.0052 | 0.0066 | 0.0056 | 0.44 |
| Er a | 0.3970 | 0.3093 | 0.8012 | 0.0041 | 0.0042 | 0.0072 | 0.0052 | 0.41 |
| Er a | 0.0106 | 0.8268 | 0.0324 | 0.0040 | 0.0042 | 0.0060 | 0.0047 | 0.37 |
| Er a | 0.6664 | 0.7319 | 0.4699 | 0.0052 | 0.0055 | 0.0069 | 0.0059 | 0.46 |
| Er a | 0.4406 | 0.8082 | 0.7949 | 0.0042 | 0.0045 | 0.0061 | 0.0049 | 0.39 |

| T (K) | Mean U of O | Mean U of F | Mean U of Al | Mean U of Er |
| --- | --- | --- | --- | --- |
| 0 | 0.0028 | 0.0039 | 0.0020 | 0.0010 |
| 100 | 0.0035 | 0.0053 | 0.0028 | 0.0019 |
| 200 | 0.0049 | 0.0084 | 0.0042 | 0.0035 |
| 300 | 0.0065 | 0.0118 | 0.0059 | 0.0052 |
| 400 | 0.0083 | 0.0154 | 0.0075 | 0.0069 |
| 600 | 0.0120 | 0.0226 | 0.0110 | 0.0103 |
| 900 | 0.0176 | 0.0337 | 0.0163 | 0.0154 |

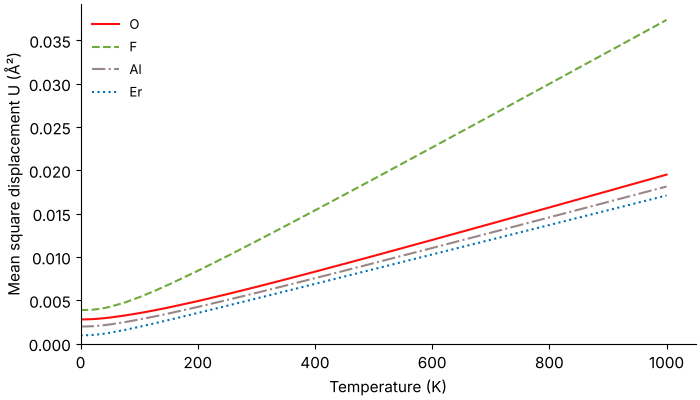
The harmonic mean square displacement along one direction in S2, averaged over directions and over each element's atoms. What remains at 0 K is zero-point motion.

#### The strongest X-ray line, worked through

For −1 2 2, d = 3.2786 Å, so 2θ = 27.18° and sin θ/λ = 0.1525 per Å. Each element's sum is over its atoms in the calculated cell of 48, and holds their phases and thermal factors.

| Element | f (electrons) | Sum, real part | Imaginary part |
| --- | --- | --- | --- |
| O | 6.43 | 0.146 | −0.392 |
| F | 7.52 | −0.765 | −2.344 |
| Al | 10.00 | 0.589 | −6.092 |
| Er | 60.37 | −0.288 | −5.698 |

Adding f times each sum gives |F| = 425.4 electrons. The line's strength is |F|² times the number of equivalent reflections, 2, times the Lorentz and polarisation factor (1 + cos²2θ)/(sin²θ·cos θ) = 33.4. Neutrons have the same form without the factor 1 + cos²2θ.

#### Lines

From 2θ = 3.1° to 70°, 300 distinct reflections reach 1% of the strongest for X-rays or for neutrons. These are the 150 strongest. Reflections that overlap are listed apart.

| h k l | d (Å) | 2θ (°) | Equivalents | X-ray F (electrons) | X-ray strength (strongest = 100) | Neutron F (fm) | Neutron strength (strongest = 100) |
| --- | --- | --- | --- | --- | --- | --- | --- |
| 0 0 1 | 11.9332 | 7.40 | 2 | 96.5 | 73.5 | 19.5 | 53.5 |
| 0 0 2 | 5.9666 | 14.84 | 2 | 178.4 | 61.7 | 36.6 | 47.5 |
| 1 0 0 | 4.9280 | 17.99 | 2 | 78.4 | 8.0 | 17.6 | 7.6 |
| 0 2 0 | 4.8570 | 18.25 | 2 | 224.7 | 64.0 | 20.4 | 9.8 |
| 0 2 −1 | 4.6209 | 19.19 | 2 | 188.8 | 40.8 | 17.2 | 6.3 |
| 0 2 1 | 4.3855 | 20.23 | 2 | 91.1 | 8.5 | 14.2 | 3.9 |
| 1 0 1 | 4.2609 | 20.83 | 2 | 296.8 | 85.0 | 37.6 | 25.8 |
| 1 0 −2 | 4.2447 | 20.91 | 2 | 237.7 | 54.1 | 18.8 | 6.4 |
| 0 0 3 | 3.9777 | 22.33 | 2 | 213.4 | 38.0 | 19.9 | 6.3 |
| 0 2 −2 | 3.9127 | 22.71 | 2 | 111.1 | 10.0 | 14.7 | 3.3 |
| 0 2 2 | 3.6359 | 24.46 | 2 | 120.1 | 10.0 | 29.7 | 11.8 |
| 1 0 2 | 3.4704 | 25.65 | 2 | 90.4 | 5.1 | 20.3 | 5.0 |
| 1 0 −3 | 3.4558 | 25.76 | 2 | 175.8 | 19.1 | 2.2 | 0.1 |
| 1 −2 1 | 3.4327 | 25.94 | 2 | 318.4 | 61.9 | 56.8 | 38.5 |
| 1 2 −1 | 3.3122 | 26.90 | 2 | 165.9 | 15.5 | 27.2 | 8.2 |
| −1 2 2 | 3.2786 | 27.18 | 2 | 425.4 | 100.0 | 81.0 | 71.7 |
| 1 2 0 | 3.2687 | 27.26 | 2 | 154.1 | 13.0 | 23.2 | 5.8 |
| 0 2 −3 | 3.1968 | 27.89 | 2 | 174.1 | 15.9 | 39.4 | 16.2 |
| 1 2 −2 | 3.1196 | 28.59 | 2 | 184.9 | 17.0 | 31.5 | 9.9 |
| 1 2 1 | 3.0141 | 29.61 | 2 | 337.5 | 52.4 | 53.5 | 26.5 |
| 1 −2 2 | 3.0119 | 29.64 | 2 | 281.0 | 36.3 | 45.2 | 19.0 |
| 0 0 4 | 2.9833 | 29.93 | 2 | 250.1 | 28.2 | 27.1 | 6.7 |
| 0 2 3 | 2.9704 | 30.06 | 2 | 257.9 | 29.6 | 23.1 | 4.8 |
| −1 2 3 | 2.8416 | 31.46 | 2 | 110.5 | 4.9 | 9.3 | 0.7 |
| 1 0 3 | 2.8282 | 31.61 | 2 | 158.3 | 10.0 | 27.7 | 6.3 |
| 1 0 −4 | 2.8171 | 31.74 | 2 | 121.9 | 5.9 | 3.4 | 0.1 |
| 1 2 −3 | 2.7907 | 32.05 | 2 | 345.7 | 46.4 | 40.4 | 13.1 |
| 1 2 2 | 2.6668 | 33.58 | 2 | 154.3 | 8.4 | 25.0 | 4.6 |
| 0 2 −4 | 2.6313 | 34.04 | 2 | 226.4 | 17.5 | 11.3 | 0.9 |
| 1 −2 3 | 2.5850 | 34.67 | 2 | 193.2 | 12.2 | 20.5 | 2.9 |
| 2 0 −1 | 2.5160 | 35.66 | 2 | 250.7 | 19.4 | 44.1 | 12.8 |
| 0 2 4 | 2.4613 | 36.48 | 2 | 157.9 | 7.3 | 71.3 | 32.1 |
| 2 0 −2 | 2.4598 | 36.50 | 2 | 131.3 | 5.0 | 32.5 | 6.6 |
| 1 2 −4 | 2.4390 | 36.82 | 2 | 106.7 | 3.3 | 55.5 | 19.1 |
| −1 2 4 | 2.4347 | 36.89 | 2 | 180.3 | 9.3 | 21.2 | 2.8 |
| 0 4 0 | 2.4285 | 36.99 | 2 | 99.6 | 2.8 | 76.9 | 36.4 |
| 0 4 −1 | 2.4153 | 37.20 | 2 | 227.6 | 14.5 | 48.9 | 14.6 |
| 0 0 5 | 2.3866 | 37.66 | 2 | 197.4 | 10.6 | 16.3 | 1.6 |
| 1 0 4 | 2.3501 | 38.27 | 2 | 149.8 | 5.9 | 37.7 | 8.2 |
| 0 4 1 | 2.3457 | 38.34 | 2 | 154.1 | 6.2 | 12.4 | 0.9 |
| 1 0 −5 | 2.3419 | 38.41 | 2 | 103.2 | 2.8 | 30.0 | 5.2 |
| −2 2 1 | 2.3383 | 38.47 | 2 | 194.6 | 9.9 | 58.5 | 19.5 |
| 1 2 3 | 2.3238 | 38.72 | 2 | 239.3 | 14.7 | 81.1 | 37.1 |
| 2 0 −3 | 2.3149 | 38.87 | 2 | 60.8 | 0.9 | 34.2 | 6.6 |
| 2 −2 0 | 2.3122 | 38.92 | 2 | 98.2 | 2.5 | 37.5 | 7.9 |
| −2 2 2 | 2.2776 | 39.54 | 2 | 58.9 | 0.9 | 41.0 | 9.2 |
| −1 4 1 | 2.2588 | 39.88 | 2 | 145.0 | 5.1 | 34.9 | 6.5 |
| 1 −2 4 | 2.2189 | 40.63 | 2 | 160.7 | 6.0 | 116.9 | 70.9 |
| 0 2 −5 | 2.2084 | 40.83 | 2 | 138.6 | 4.4 | 62.8 | 20.3 |
| 2 −2 1 | 2.2073 | 40.85 | 2 | 137.3 | 4.3 | 37.5 | 7.2 |
| 0 4 2 | 2.1928 | 41.13 | 2 | 130.4 | 3.8 | 43.6 | 9.6 |
| −1 4 2 | 2.1550 | 41.89 | 2 | 257.2 | 14.3 | 48.9 | 11.7 |
| −2 2 3 | 2.1482 | 42.03 | 2 | 109.8 | 2.6 | 42.3 | 8.7 |
| 2 2 −1 | 2.1426 | 42.14 | 2 | 185.9 | 7.3 | 80.0 | 31.1 |
| 2 0 2 | 2.1304 | 42.39 | 2 | 218.4 | 10.0 | 49.6 | 11.8 |
| 1 2 −5 | 2.1232 | 42.55 | 2 | 216.5 | 9.8 | 130.7 | 81.6 |
| 1 −4 2 | 2.1213 | 42.58 | 2 | 303.4 | 19.1 | 74.7 | 26.6 |
| 2 2 −2 | 2.1198 | 42.62 | 2 | 300.0 | 18.7 | 98.1 | 45.9 |
| 2 2 0 | 2.0982 | 43.08 | 2 | 200.1 | 8.1 | 47.9 | 10.7 |
| −1 2 5 | 2.0961 | 43.12 | 2 | 217.7 | 9.6 | 129.2 | 77.9 |
| 1 4 0 | 2.0816 | 43.44 | 2 | 253.1 | 12.7 | 63.2 | 18.4 |
| 0 2 5 | 2.0813 | 43.44 | 2 | 236.8 | 11.1 | 26.0 | 3.1 |
| 1 4 −2 | 2.0638 | 43.83 | 2 | 106.2 | 2.2 | 52.1 | 12.3 |
| 2 −2 2 | 2.0519 | 44.10 | 2 | 180.4 | 6.2 | 27.4 | 3.4 |
| 2 2 −3 | 2.0357 | 44.47 | 2 | 134.4 | 3.4 | 68.9 | 21.0 |
| 1 2 4 | 2.0253 | 44.71 | 2 | 55.1 | 0.6 | 97.1 | 41.3 |
| 1 −3 4 | 2.0165 | 44.91 | 2 | 62.6 | 0.7 | 35.0 | 5.3 |
| 0 4 3 | 2.0070 | 45.14 | 2 | 249.3 | 11.3 | 50.9 | 11.2 |
| 2 2 1 | 1.9979 | 45.36 | 2 | 149.2 | 4.0 | 78.1 | 26.0 |
| 1 0 5 | 1.9954 | 45.42 | 2 | 180.7 | 5.9 | 44.6 | 8.5 |
| 1 0 −6 | 1.9893 | 45.56 | 2 | 275.7 | 13.6 | 65.1 | 18.0 |
| −2 2 4 | 1.9816 | 45.75 | 2 | 233.2 | 9.6 | 46.8 | 9.2 |
| 1 4 −3 | 1.9693 | 46.05 | 2 | 274.9 | 13.2 | 49.6 | 10.3 |
| 0 4 −4 | 1.9564 | 46.37 | 2 | 331.3 | 18.8 | 78.9 | 25.6 |
| 1 −2 5 | 1.9223 | 47.25 | 2 | 217.6 | 7.8 | 39.5 | 6.2 |
| 2 0 −5 | 1.9194 | 47.32 | 2 | 325.5 | 17.4 | 76.5 | 23.2 |
| 0 2 −6 | 1.8908 | 48.08 | 2 | 199.8 | 6.3 | 52.8 | 10.8 |
| 1 4 2 | 1.8799 | 48.38 | 2 | 247.1 | 9.5 | 63.6 | 15.5 |
| 2 −2 3 | 1.8771 | 48.45 | 2 | 205.2 | 6.5 | 71.0 | 19.2 |
| 2 2 2 | 1.8636 | 48.83 | 2 | 192.8 | 5.7 | 26.2 | 2.6 |
| 1 2 −6 | 1.8582 | 48.98 | 2 | 204.3 | 6.3 | 42.6 | 6.8 |
| −2 4 1 | 1.8487 | 49.25 | 2 | 389.2 | 22.7 | 164.1 | 100.0 |
| 2 −4 0 | 1.8437 | 49.39 | 2 | 247.2 | 9.1 | 79.2 | 23.2 |
| 1 4 −4 | 1.8412 | 49.46 | 2 | 93.3 | 1.3 | 38.4 | 5.4 |
| 0 4 4 | 1.8180 | 50.14 | 2 | 186.6 | 5.0 | 60.1 | 13.0 |
| 2 −4 1 | 1.7966 | 50.78 | 2 | 164.0 | 3.8 | 50.8 | 9.1 |
| 2 2 −5 | 1.7651 | 51.75 | 2 | 265.8 | 9.4 | 44.0 | 6.6 |
| 1 4 3 | 1.7405 | 52.54 | 2 | 154.5 | 3.1 | 89.4 | 26.6 |
| −2 4 3 | 1.7367 | 52.66 | 2 | 127.6 | 2.1 | 79.3 | 20.9 |
| 2 0 4 | 1.7352 | 52.71 | 2 | 309.3 | 12.3 | 98.3 | 32.1 |
| 1 0 6 | 1.7270 | 52.98 | 2 | 249.2 | 7.9 | 58.8 | 11.4 |
| 2 2 3 | 1.7165 | 53.33 | 2 | 179.3 | 4.0 | 56.6 | 10.4 |
| 2 −4 2 | 1.7163 | 53.33 | 2 | 101.0 | 1.3 | 48.7 | 7.7 |
| 1 4 −5 | 1.6997 | 53.90 | 2 | 60.3 | 0.4 | 43.0 | 5.9 |
| −1 4 5 | 1.6721 | 54.86 | 2 | 214.6 | 5.4 | 44.8 | 6.3 |
| 2 4 −1 | 1.6610 | 55.26 | 2 | 129.7 | 1.9 | 71.9 | 15.9 |
| 2 4 −2 | 1.6561 | 55.44 | 2 | 324.6 | 12.0 | 105.9 | 34.3 |
| 0 2 −7 | 1.6475 | 55.75 | 2 | 236.2 | 6.3 | 73.5 | 16.4 |
| 0 4 5 | 1.6419 | 55.96 | 2 | 226.0 | 5.7 | 51.5 | 8.0 |
| 1 2 −7 | 1.6408 | 56.00 | 2 | 165.7 | 3.1 | 68.0 | 13.9 |
| −2 4 4 | 1.6393 | 56.06 | 2 | 277.1 | 8.6 | 61.8 | 11.5 |
| −2 2 6 | 1.6379 | 56.11 | 2 | 172.3 | 3.3 | 41.2 | 5.1 |
| 2 4 0 | 1.6344 | 56.24 | 2 | 243.3 | 6.5 | 69.7 | 14.5 |
| 1 −4 5 | 1.6333 | 56.28 | 2 | 257.2 | 7.3 | 59.3 | 10.5 |
| −3 2 2 | 1.6333 | 56.28 | 2 | 109.9 | 1.3 | 42.2 | 5.3 |
| 0 6 −1 | 1.6205 | 56.76 | 2 | 258.9 | 7.3 | 66.9 | 13.2 |
| 2 2 −6 | 1.6182 | 56.85 | 2 | 116.2 | 1.5 | 47.1 | 6.5 |
| 3 −2 0 | 1.6160 | 56.93 | 2 | 240.6 | 6.2 | 45.6 | 6.1 |
| 2 −4 3 | 1.6155 | 56.96 | 2 | 271.5 | 7.9 | 59.3 | 10.3 |
| −1 2 7 | 1.6064 | 57.31 | 2 | 221.9 | 5.2 | 64.0 | 11.9 |
| 1 4 4 | 1.5986 | 57.61 | 2 | 220.3 | 5.1 | 93.5 | 25.2 |
| 0 4 −6 | 1.5984 | 57.62 | 2 | 190.4 | 3.8 | 51.4 | 7.6 |
| −3 2 3 | 1.5974 | 57.66 | 2 | 279.2 | 8.1 | 80.1 | 18.5 |
| 0 6 1 | 1.5885 | 58.01 | 2 | 188.1 | 3.6 | 52.0 | 7.7 |
| 3 0 1 | 1.5846 | 58.17 | 2 | 172.5 | 3.0 | 64.3 | 11.7 |
| 3 0 −4 | 1.5804 | 58.34 | 2 | 262.7 | 7.0 | 75.2 | 16.0 |
| 1 2 6 | 1.5749 | 58.56 | 2 | 273.3 | 7.5 | 51.5 | 7.5 |
| 3 −2 1 | 1.5656 | 58.95 | 2 | 136.1 | 1.8 | 63.2 | 11.1 |
| 2 4 −4 | 1.5598 | 59.19 | 2 | 129.5 | 1.7 | 56.1 | 8.7 |
| 1 4 −6 | 1.5592 | 59.21 | 2 | 236.6 | 5.5 | 93.9 | 24.4 |
| 2 0 −7 | 1.5571 | 59.30 | 2 | 161.1 | 2.5 | 59.9 | 9.9 |
| 1 −6 2 | 1.5449 | 59.82 | 2 | 299.8 | 8.6 | 48.5 | 6.4 |
| −1 6 2 | 1.5386 | 60.09 | 2 | 187.2 | 3.3 | 50.4 | 6.9 |
| −3 2 4 | 1.5375 | 60.13 | 2 | 220.8 | 4.6 | 76.5 | 15.8 |
| 0 6 2 | 1.5338 | 60.30 | 2 | 178.2 | 3.0 | 44.9 | 5.4 |
| 1 0 7 | 1.5189 | 60.95 | 2 | 186.9 | 3.2 | 45.2 | 5.4 |
| 1 0 −8 | 1.5152 | 61.11 | 2 | 222.8 | 4.6 | 50.9 | 6.8 |
| 3 0 2 | 1.5076 | 61.45 | 2 | 170.8 | 2.6 | 60.8 | 9.7 |
| 3 −2 2 | 1.4955 | 62.01 | 2 | 258.8 | 5.9 | 100.7 | 26.1 |
| 1 −2 7 | 1.4945 | 62.05 | 2 | 225.1 | 4.5 | 49.2 | 6.2 |
| 1 6 0 | 1.4861 | 62.44 | 2 | 212.7 | 4.0 | 44.7 | 5.1 |
| 1 −6 3 | 1.4854 | 62.48 | 2 | 105.2 | 1.0 | 46.2 | 5.5 |
| 3 2 −4 | 1.4704 | 63.18 | 2 | 246.7 | 5.2 | 14.4 | 0.5 |
| 0 6 −4 | 1.4698 | 63.21 | 2 | 230.2 | 4.5 | 68.0 | 11.6 |
| 1 6 −3 | 1.4554 | 63.91 | 2 | 260.4 | 5.6 | 82.1 | 16.6 |
| 0 4 −7 | 1.4471 | 64.32 | 2 | 21.5 | 0.0 | 62.2 | 9.5 |
| 2 2 5 | 1.4368 | 64.84 | 2 | 131.3 | 1.4 | 66.1 | 10.5 |
| 2 −6 0 | 1.4343 | 64.97 | 2 | 218.4 | 3.8 | 47.6 | 5.5 |
| 3 0 3 | 1.4203 | 65.69 | 2 | 195.1 | 3.0 | 94.1 | 21.0 |
| 3 0 −6 | 1.4149 | 65.97 | 2 | 44.2 | 0.2 | 70.4 | 11.7 |
| 1 −6 4 | 1.4120 | 66.12 | 2 | 173.1 | 2.3 | 89.6 | 18.9 |
| −1 6 4 | 1.4025 | 66.63 | 2 | 132.1 | 1.3 | 98.0 | 22.3 |
| 1 6 2 | 1.4001 | 66.76 | 2 | 252.9 | 4.8 | 63.2 | 9.3 |
| 0 2 8 | 1.3969 | 66.93 | 2 | 222.2 | 3.7 | 53.3 | 6.6 |
| 0 6 −5 | 1.3889 | 67.37 | 2 | 205.2 | 3.1 | 62.4 | 8.9 |
| 0 6 4 | 1.3803 | 67.84 | 2 | 241.6 | 4.3 | 80.8 | 14.8 |
| −3 2 6 | 1.3771 | 68.02 | 2 | 88.6 | 0.6 | 65.0 | 9.5 |
| −2 6 3 | 1.3720 | 68.31 | 2 | 119.2 | 1.0 | 66.8 | 10.0 |
| 1 0 8 | 1.3537 | 69.36 | 2 | 172.2 | 2.1 | 106.9 | 25.1 |
| 2 2 −8 | 1.3535 | 69.37 | 2 | 185.0 | 2.4 | 79.1 | 13.8 |

### Limits

Texture, absorption, anomalous scattering and diffuse scattering are left out. Each ordering is periodic, so lines that come only from its order would be weaker, broader or absent in a disordered sample. No separate long-range electric term is added to the phonons, so the splitting of longitudinal from transverse optical modes is missing at Γ and rough near it.

## Local structure and the atoms' vibrations of polymorph S2

The phonons here are calculated in the learned interatomic potential that was used for the structure search.

Total scattering and X-ray absorption fine structure see distances between atoms, blurred by vibration. Neighbours tend to move together, so the blur is less than their separate motions would give. For two atoms joined by the unit vector d, the mean square relative displacement is σ² = d·U₁·d + d·U₂·d − 2⟨(d·u₁)(d·u₂)⟩, where U is an atom's own mean square displacement and the last term is summed over all the phonons with their phases.

Polymorph S2's values are those of ordering S2 (P1, 48 atoms) alone. It stands for 100% of the weight at 300 K, which is its own and that of any other orderings that weren't calculated and are assigned to it. It is periodic, so disorder among the sites isn't included.

### Polymorph S2

The phonons are the learned potential's, from a supercell of 3504 atoms and a mesh of 12×6×4 wave vectors. Distances are those of its static structure, with no thermal expansion.

#### Near contacts

Each row is a set of contacts that symmetry makes equal, in the first shell of its two elements. Two elements are listed if their shortest distance is within 1.25 times the larger of their nearest-neighbour distances. A shell ends at the widest gap in their distances that begins within 1.35 times the shortest. σ² is in Å². The last column is the share of the two atoms' separate motion at 300 K that their moving together removes.

| Pair | Length (Å) | In the primitive cell | σ² at 20 K | σ² at 100 K | σ² at 200 K | σ² at 300 K | σ² at 450 K | σ² at 600 K | Correlation |
| --- | --- | --- | --- | --- | --- | --- | --- | --- | --- |
| Al–O | 1.705 | 1 | 0.0020 | 0.0020 | 0.0020 | 0.0021 | 0.0023 | 0.0027 | 83% |
| Al–O | 1.708 | 1 | 0.0020 | 0.0020 | 0.0020 | 0.0021 | 0.0024 | 0.0027 | 83% |
| Al–O | 1.791 | 1 | 0.0025 | 0.0025 | 0.0026 | 0.0028 | 0.0033 | 0.0040 | 73% |
| Al–O | 1.814 | 1 | 0.0026 | 0.0026 | 0.0027 | 0.0030 | 0.0036 | 0.0043 | 66% |
| Al–O | 1.830 | 1 | 0.0027 | 0.0027 | 0.0029 | 0.0032 | 0.0039 | 0.0047 | 64% |
| Al–O | 1.831 | 1 | 0.0027 | 0.0028 | 0.0029 | 0.0033 | 0.0040 | 0.0049 | 65% |
| Al–O | 1.836 | 1 | 0.0028 | 0.0028 | 0.0030 | 0.0034 | 0.0042 | 0.0051 | 65% |
| Al–O | 1.837 | 1 | 0.0027 | 0.0028 | 0.0029 | 0.0032 | 0.0039 | 0.0048 | 67% |
| Al–O | 1.842 | 1 | 0.0028 | 0.0028 | 0.0030 | 0.0033 | 0.0041 | 0.0050 | 64% |
| Al–O | 1.847 | 1 | 0.0029 | 0.0029 | 0.0030 | 0.0034 | 0.0042 | 0.0051 | 67% |
| Al–O | 1.898 | 1 | 0.0033 | 0.0034 | 0.0038 | 0.0044 | 0.0056 | 0.0070 | 56% |
| Al–O | 1.902 | 1 | 0.0033 | 0.0034 | 0.0038 | 0.0044 | 0.0057 | 0.0071 | 57% |
| Al–O | 1.915 | 1 | 0.0034 | 0.0035 | 0.0039 | 0.0046 | 0.0059 | 0.0074 | 60% |
| Al–O | 1.923 | 1 | 0.0035 | 0.0036 | 0.0040 | 0.0048 | 0.0062 | 0.0078 | 53% |
| Al–O | 1.964 | 1 | 0.0040 | 0.0042 | 0.0050 | 0.0061 | 0.0082 | 0.0104 | 47% |
| Al–O | 1.989 | 1 | 0.0042 | 0.0044 | 0.0053 | 0.0066 | 0.0089 | 0.0114 | 40% |
| Er–O | 2.179 | 1 | 0.0023 | 0.0024 | 0.0028 | 0.0033 | 0.0043 | 0.0054 | 66% |
| Er–O | 2.182 | 1 | 0.0023 | 0.0024 | 0.0027 | 0.0033 | 0.0043 | 0.0054 | 70% |
| Er–O | 2.198 | 1 | 0.0025 | 0.0026 | 0.0031 | 0.0038 | 0.0051 | 0.0064 | 63% |
| Er–O | 2.202 | 1 | 0.0024 | 0.0026 | 0.0031 | 0.0037 | 0.0050 | 0.0063 | 64% |
| Er–O | 2.216 | 1 | 0.0025 | 0.0027 | 0.0032 | 0.0039 | 0.0052 | 0.0067 | 60% |
| Er–O | 2.245 | 1 | 0.0028 | 0.0030 | 0.0037 | 0.0046 | 0.0063 | 0.0081 | 62% |
| Er–O | 2.265 | 1 | 0.0026 | 0.0028 | 0.0034 | 0.0043 | 0.0058 | 0.0074 | 58% |
| Er–O | 2.273 | 1 | 0.0028 | 0.0030 | 0.0037 | 0.0047 | 0.0064 | 0.0081 | 54% |
| Er–O | 2.333 | 1 | 0.0033 | 0.0036 | 0.0045 | 0.0058 | 0.0081 | 0.0104 | 47% |
| Er–O | 2.336 | 1 | 0.0033 | 0.0036 | 0.0047 | 0.0061 | 0.0084 | 0.0109 | 53% |
| Er–O | 2.361 | 1 | 0.0034 | 0.0037 | 0.0049 | 0.0064 | 0.0088 | 0.0114 | 42% |
| Er–O | 2.416 | 1 | 0.0040 | 0.0046 | 0.0063 | 0.0085 | 0.0120 | 0.0157 | 35% |
| Er–O | 2.441 | 1 | 0.0041 | 0.0048 | 0.0069 | 0.0094 | 0.0133 | 0.0174 | 32% |
| Er–O | 2.521 | 1 | 0.0048 | 0.0061 | 0.0093 | 0.0130 | 0.0188 | 0.0247 | 9% |
| Al–F | 1.684 | 1 | 0.0020 | 0.0020 | 0.0021 | 0.0022 | 0.0025 | 0.0029 | 85% |
| Al–F | 1.694 | 1 | 0.0021 | 0.0021 | 0.0021 | 0.0022 | 0.0026 | 0.0030 | 84% |
| Al–F | 1.695 | 1 | 0.0021 | 0.0021 | 0.0021 | 0.0023 | 0.0026 | 0.0031 | 86% |
| Al–F | 1.701 | 1 | 0.0021 | 0.0021 | 0.0022 | 0.0023 | 0.0027 | 0.0032 | 84% |
| Al–F | 1.702 | 1 | 0.0021 | 0.0021 | 0.0022 | 0.0023 | 0.0027 | 0.0032 | 85% |
| Al–F | 1.710 | 1 | 0.0022 | 0.0022 | 0.0023 | 0.0024 | 0.0028 | 0.0034 | 86% |
| Al–F | 1.734 | 1 | 0.0023 | 0.0024 | 0.0024 | 0.0026 | 0.0031 | 0.0038 | 79% |
| Al–F | 1.769 | 1 | 0.0025 | 0.0026 | 0.0027 | 0.0030 | 0.0036 | 0.0044 | 69% |
| Al–F | 1.773 | 1 | 0.0026 | 0.0026 | 0.0027 | 0.0031 | 0.0037 | 0.0046 | 75% |
| Al–F | 1.776 | 1 | 0.0026 | 0.0027 | 0.0028 | 0.0031 | 0.0039 | 0.0047 | 74% |
| Al–F | 1.777 | 1 | 0.0026 | 0.0026 | 0.0028 | 0.0031 | 0.0038 | 0.0046 | 76% |
| Al–F | 1.782 | 1 | 0.0026 | 0.0026 | 0.0028 | 0.0031 | 0.0038 | 0.0047 | 75% |
| Al–F | 1.787 | 1 | 0.0027 | 0.0027 | 0.0029 | 0.0032 | 0.0040 | 0.0049 | 76% |
| Al–F | 1.792 | 1 | 0.0027 | 0.0028 | 0.0029 | 0.0033 | 0.0041 | 0.0050 | 70% |
| Al–F | 1.796 | 1 | 0.0027 | 0.0027 | 0.0029 | 0.0033 | 0.0041 | 0.0051 | 72% |
| Al–F | 1.799 | 1 | 0.0028 | 0.0028 | 0.0030 | 0.0034 | 0.0042 | 0.0052 | 76% |
| Al–F | 1.801 | 1 | 0.0029 | 0.0029 | 0.0031 | 0.0035 | 0.0044 | 0.0054 | 72% |
| Al–F | 1.806 | 1 | 0.0028 | 0.0029 | 0.0031 | 0.0035 | 0.0044 | 0.0054 | 73% |
| Al–F | 1.806 | 1 | 0.0028 | 0.0028 | 0.0030 | 0.0035 | 0.0043 | 0.0054 | 72% |
| Al–F | 1.812 | 1 | 0.0029 | 0.0029 | 0.0032 | 0.0036 | 0.0046 | 0.0056 | 66% |
| Al–F | 1.821 | 1 | 0.0028 | 0.0029 | 0.0031 | 0.0035 | 0.0044 | 0.0055 | 61% |
| Al–F | 1.823 | 1 | 0.0030 | 0.0030 | 0.0033 | 0.0038 | 0.0048 | 0.0060 | 71% |
| Al–F | 1.844 | 1 | 0.0030 | 0.0031 | 0.0034 | 0.0040 | 0.0051 | 0.0064 | 57% |
| Al–F | 1.852 | 1 | 0.0034 | 0.0035 | 0.0039 | 0.0047 | 0.0062 | 0.0078 | 68% |
| Al–F | 1.863 | 1 | 0.0034 | 0.0035 | 0.0039 | 0.0047 | 0.0061 | 0.0077 | 64% |
| Al–F | 1.889 | 1 | 0.0038 | 0.0039 | 0.0046 | 0.0056 | 0.0075 | 0.0096 | 60% |
| Er–F | 2.143 | 1 | 0.0023 | 0.0023 | 0.0026 | 0.0032 | 0.0042 | 0.0053 | 70% |
| Er–F | 2.147 | 1 | 0.0023 | 0.0024 | 0.0029 | 0.0035 | 0.0047 | 0.0060 | 74% |
| Er–F | 2.151 | 1 | 0.0022 | 0.0023 | 0.0027 | 0.0033 | 0.0043 | 0.0055 | 71% |
| Er–F | 2.157 | 1 | 0.0023 | 0.0024 | 0.0027 | 0.0033 | 0.0044 | 0.0056 | 72% |
| Er–F | 2.160 | 1 | 0.0024 | 0.0025 | 0.0028 | 0.0035 | 0.0046 | 0.0058 | 74% |
| Er–F | 2.160 | 1 | 0.0024 | 0.0024 | 0.0028 | 0.0033 | 0.0044 | 0.0056 | 67% |
| Er–F | 2.168 | 1 | 0.0025 | 0.0026 | 0.0030 | 0.0036 | 0.0048 | 0.0062 | 72% |
| Er–F | 2.169 | 1 | 0.0024 | 0.0025 | 0.0029 | 0.0035 | 0.0047 | 0.0060 | 70% |
| Er–F | 2.181 | 1 | 0.0024 | 0.0025 | 0.0029 | 0.0036 | 0.0049 | 0.0062 | 67% |
| Er–F | 2.184 | 1 | 0.0025 | 0.0026 | 0.0032 | 0.0040 | 0.0054 | 0.0069 | 68% |
| Er–F | 2.189 | 1 | 0.0024 | 0.0025 | 0.0029 | 0.0036 | 0.0049 | 0.0062 | 63% |
| Er–F | 2.216 | 1 | 0.0025 | 0.0027 | 0.0033 | 0.0042 | 0.0057 | 0.0074 | 55% |
| Er–F | 2.217 | 1 | 0.0024 | 0.0026 | 0.0032 | 0.0041 | 0.0055 | 0.0071 | 58% |
| Er–F | 2.218 | 1 | 0.0025 | 0.0027 | 0.0033 | 0.0042 | 0.0057 | 0.0073 | 63% |
| Er–F | 2.235 | 1 | 0.0029 | 0.0030 | 0.0037 | 0.0047 | 0.0064 | 0.0083 | 57% |
| Er–F | 2.242 | 1 | 0.0028 | 0.0029 | 0.0036 | 0.0045 | 0.0062 | 0.0079 | 59% |
| Er–F | 2.244 | 1 | 0.0028 | 0.0029 | 0.0035 | 0.0045 | 0.0061 | 0.0079 | 57% |
| Er–F | 2.249 | 1 | 0.0028 | 0.0030 | 0.0039 | 0.0050 | 0.0069 | 0.0089 | 59% |
| Er–F | 2.251 | 1 | 0.0025 | 0.0028 | 0.0035 | 0.0046 | 0.0063 | 0.0081 | 65% |
| Er–F | 2.254 | 1 | 0.0027 | 0.0029 | 0.0036 | 0.0046 | 0.0063 | 0.0081 | 64% |
| Er–F | 2.265 | 1 | 0.0028 | 0.0030 | 0.0038 | 0.0048 | 0.0067 | 0.0086 | 63% |
| Er–F | 2.272 | 1 | 0.0033 | 0.0036 | 0.0047 | 0.0061 | 0.0086 | 0.0111 | 56% |
| Er–F | 2.274 | 1 | 0.0027 | 0.0029 | 0.0038 | 0.0050 | 0.0069 | 0.0089 | 61% |
| Er–F | 2.303 | 1 | 0.0030 | 0.0033 | 0.0044 | 0.0057 | 0.0080 | 0.0104 | 57% |
| Er–F | 2.305 | 1 | 0.0031 | 0.0033 | 0.0042 | 0.0055 | 0.0076 | 0.0099 | 59% |
| Er–F | 2.381 | 1 | 0.0043 | 0.0050 | 0.0074 | 0.0101 | 0.0146 | 0.0191 | 35% |
| Er–F | 2.528 | 1 | 0.0045 | 0.0061 | 0.0096 | 0.0134 | 0.0195 | 0.0258 | 9% |

Where a shell is narrow, a measurement sees its thermal σ² and the static variance of its lengths added together. By kind, and split at any gap of over 0.2 Å, these are:

| Pair | Contacts in the primitive cell | Mean length (Å) | Static variance (Å²) | Thermal σ² at 20 K (Å²) | At 300 K | Range of lengths (Å) | Range of σ² at 300 K |
| --- | --- | --- | --- | --- | --- | --- | --- |
| Al–O | 16 | 1.852 | 0.0059 | 0.0030 | 0.0038 | 1.705 to 1.989 | 0.0021 to 0.0066 |
| Er–O | 14 | 2.298 | 0.0106 | 0.0031 | 0.0058 | 2.179 to 2.521 | 0.0033 to 0.0130 |
| Al–F | 26 | 1.780 | 0.0030 | 0.0027 | 0.0033 | 1.684 to 1.889 | 0.0022 to 0.0056 |
| Er–F | 27 | 2.232 | 0.0066 | 0.0027 | 0.0048 | 2.143 to 2.528 | 0.0032 to 0.0134 |

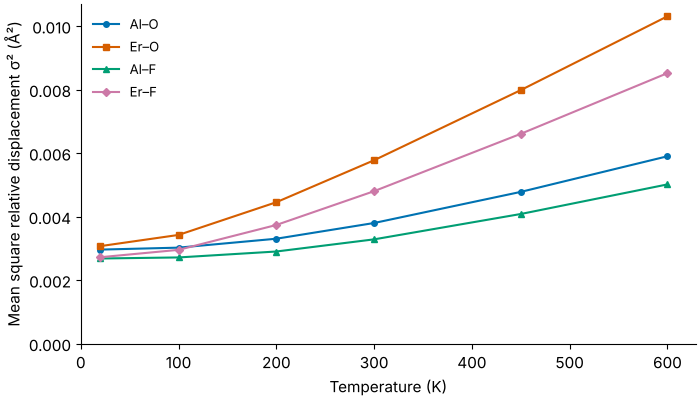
The mean σ² of each kind of near contact in S2. A stiff bond has a small value that rises slowly.

#### Pair distribution

Every pair within 13.5 Å adds a Gaussian of variance σ² at its distance. With ρᵢⱼ(r) the pairs of two elements per Å and per atom, each counted from both of its atoms, ρ the atoms per Å³ and w an element's weight, G(r) = Σ wᵢ·wⱼ·ρᵢⱼ(r)/(⟨w⟩²·r) − 4πr·ρ. Here ρ = 1/12.348. For X-rays w is taken as the atomic number, and for neutrons it is the natural element's scattering length in pymatgen's table. At 300 K, in 1/Å²:

| r (Å) | X-rays | neutrons |
| --- | --- | --- |
| 1.20 | −1.22 | −1.22 |
| 1.30 | −1.32 | −1.32 |
| 1.40 | −1.42 | −1.42 |
| 1.50 | −1.53 | −1.53 |
| 1.60 | −1.54 | −1.49 |
| 1.70 | −0.66 | −0.06 |
| 1.80 | −0.17 | 0.82 |
| 1.90 | −1.12 | −0.59 |
| 2.00 | −1.76 | −1.66 |
| 2.10 | 0.45 | −0.36 |
| 2.20 | 4.42 | 2.33 |
| 2.30 | 1.76 | 0.64 |
| 2.40 | −0.66 | −0.10 |
| 2.50 | −1.07 | 1.20 |
| 2.60 | −1.23 | 1.80 |
| 2.70 | −1.46 | 1.46 |
| 2.80 | −1.64 | 0.85 |
| 2.90 | −1.87 | 0.17 |
| 3.00 | −2.07 | −0.48 |
| 3.10 | −1.34 | −0.74 |
| 3.20 | −0.27 | −0.71 |
| 3.30 | −1.18 | −1.06 |
| 3.40 | −1.53 | −1.21 |
| 3.50 | −0.91 | −0.98 |
| 3.60 | 2.01 | 0.08 |
| 3.70 | 3.47 | 0.66 |
| 3.80 | 2.34 | 0.32 |
| 3.90 | 1.48 | −0.19 |
| 4.00 | 0.93 | −0.38 |
| 4.10 | −0.53 | −0.39 |
| 4.20 | −0.88 | −0.07 |
| 4.30 | −0.77 | −0.07 |
| 4.40 | −0.86 | −0.35 |
| 4.50 | −0.72 | −0.14 |
| 4.60 | −0.27 | 0.38 |
| 4.70 | −0.17 | 0.61 |
| 4.80 | 1.06 | 0.75 |
| 4.90 | 3.74 | 1.08 |
| 5.00 | 4.46 | 1.36 |
| 5.10 | 3.01 | 1.28 |
| 5.20 | −0.56 | 0.45 |
| 5.30 | −2.09 | −0.09 |
| 5.40 | −2.23 | −0.27 |
| 5.50 | −1.97 | −0.30 |
| 5.60 | −2.23 | −0.70 |
| 5.70 | −2.58 | −1.12 |
| 5.80 | −2.10 | −1.14 |
| 5.90 | −0.48 | −0.95 |
| 6.00 | 1.03 | −0.63 |
| 6.10 | 0.23 | −0.63 |
| 6.20 | −1.04 | −0.63 |
| 6.30 | −0.46 | −0.32 |
| 6.40 | 1.47 | 0.09 |
| 6.50 | 2.25 | 0.33 |
| 6.60 | 1.41 | 0.51 |
| 6.70 | 1.21 | 0.76 |
| 6.80 | 1.48 | 0.69 |
| 6.90 | 1.17 | 0.43 |
| 7.00 | 0.64 | 0.24 |
| 7.10 | 0.85 | 0.26 |
| 7.20 | 0.70 | 0.42 |
| 7.30 | 0.15 | 0.71 |
| 7.40 | −0.15 | 0.91 |
| 7.50 | −0.31 | 0.65 |
| 7.60 | −0.75 | 0.14 |
| 7.70 | −1.53 | −0.38 |
| 7.80 | −1.43 | −0.65 |
| 7.90 | −1.02 | −0.75 |
| 8.00 | −0.97 | −0.72 |

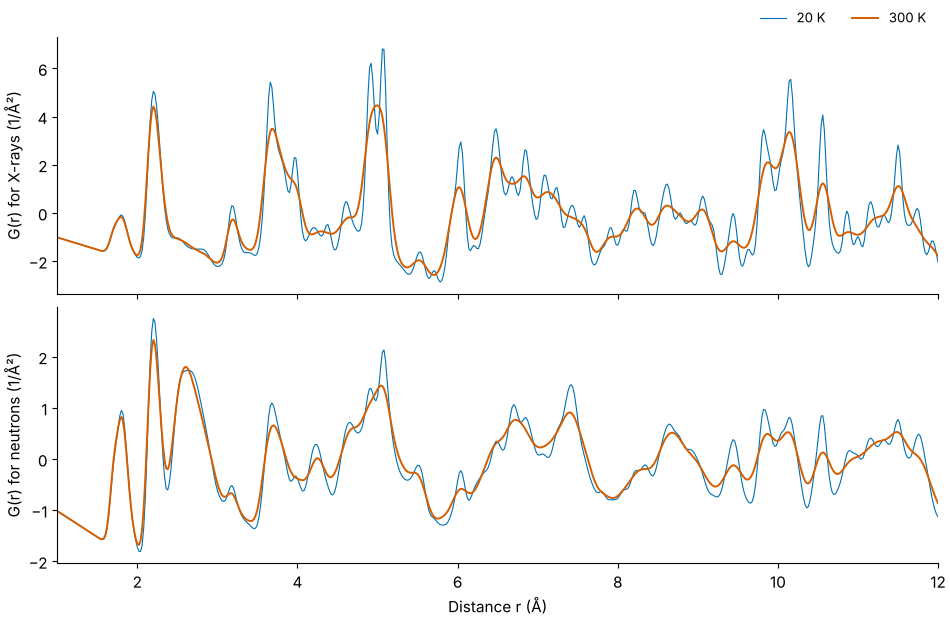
The reduced pair distribution function of S2 at 20 and 300 K, weighted for X-rays and for neutrons. The peaks' widths come from harmonic vibration alone, with no instrument's blur.

#### Kinetic energies and isotopes

An atom's kinetic energy K is half of its share of every mode's energy, and its mean force constant is its mass times its mean square angular frequency. K exceeds the classical 3kT/2 by an amount that, when hot, goes as the force constant over the mass, so among one element's sites the stiffest draws the heavy isotopes most. Modes too soft to count elsewhere are given their classical energy here. For a nominal isotope one unit heavier than the element's mean mass m, whether or not it has one, ln β = (K/kT − 3/2)/(m + 1), to first order in the mass. For the first site below at 300 K that is (57.317/25.852 − 1.5)/(16.00 + 1) = 42.19×10⁻³. Between two phases at equilibrium the difference of their 1000 ln β is the vibrational part of the fractionation, per thousand. In the heaviest elements the nucleus's size matters more.

| Element | Atoms | Nearest neighbour (Å) | K at 20 K (meV) | K at 300 K | K at 600 K | Force constant (N/m) | 1000 ln β at 300 K | At 600 K |
| --- | --- | --- | --- | --- | --- | --- | --- | --- |
| O | 1 | 1.842 | 47.076 | 57.317 | 87.681 | 266 | 42.19 | 11.52 |
| O | 1 | 1.705 | 48.153 | 59.649 | 89.375 | 316 | 47.49 | 13.45 |
| O | 1 | 1.831 | 43.701 | 55.480 | 86.671 | 239 | 38.01 | 10.37 |
| O | 1 | 1.837 | 48.029 | 58.072 | 88.131 | 278 | 43.90 | 12.03 |
| O | 1 | 1.814 | 46.674 | 57.144 | 87.600 | 264 | 41.79 | 11.43 |
| O | 1 | 1.708 | 47.887 | 59.520 | 89.313 | 314 | 47.20 | 13.38 |
| O | 1 | 1.830 | 45.954 | 56.796 | 87.402 | 258 | 41.00 | 11.20 |
| O | 1 | 1.836 | 43.074 | 54.888 | 86.305 | 229 | 36.66 | 9.95 |
| F | 1 | 1.823 | 32.073 | 48.522 | 82.700 | 158 | 18.85 | 4.97 |
| F | 1 | 1.796 | 30.723 | 48.108 | 82.518 | 153 | 18.05 | 4.80 |
| F | 1 | 1.734 | 32.150 | 49.037 | 83.068 | 171 | 19.84 | 5.33 |
| F | 1 | 1.710 | 30.303 | 48.607 | 82.896 | 166 | 19.01 | 5.16 |
| F | 1 | 1.812 | 28.335 | 46.744 | 81.764 | 129 | 15.41 | 4.07 |
| F | 1 | 1.806 | 32.508 | 48.824 | 82.873 | 164 | 19.43 | 5.14 |
| F | 1 | 1.773 | 30.323 | 48.000 | 82.472 | 152 | 17.84 | 4.75 |
| F | 1 | 1.787 | 30.711 | 48.240 | 82.600 | 156 | 18.30 | 4.88 |
| F | 1 | 1.701 | 29.975 | 48.380 | 82.782 | 163 | 18.57 | 5.05 |
| F | 1 | 1.792 | 32.789 | 49.372 | 83.207 | 174 | 20.49 | 5.47 |
| F | 1 | 1.782 | 31.471 | 48.541 | 82.764 | 161 | 18.88 | 5.04 |
| F | 1 | 1.844 | 28.299 | 47.006 | 81.920 | 134 | 15.91 | 4.22 |
| F | 1 | 1.684 | 30.585 | 49.039 | 83.203 | 177 | 19.85 | 5.46 |
| F | 1 | 1.694 | 30.120 | 48.734 | 83.017 | 171 | 19.26 | 5.28 |
| F | 1 | 1.776 | 30.159 | 47.794 | 82.348 | 148 | 17.44 | 4.63 |
| F | 1 | 1.801 | 31.728 | 48.510 | 82.717 | 159 | 18.82 | 4.99 |
| F | 1 | 1.695 | 30.147 | 48.649 | 82.952 | 168 | 19.09 | 5.22 |
| F | 1 | 1.863 | 28.656 | 46.700 | 81.714 | 128 | 15.32 | 4.02 |
| F | 1 | 1.806 | 31.222 | 48.418 | 82.689 | 158 | 18.65 | 4.96 |
| F | 1 | 1.852 | 29.263 | 46.685 | 81.686 | 126 | 15.29 | 3.99 |
| F | 1 | 1.799 | 30.796 | 48.156 | 82.539 | 154 | 18.14 | 4.82 |
| F | 1 | 1.702 | 29.928 | 48.619 | 82.929 | 168 | 19.03 | 5.20 |
| F | 1 | 1.769 | 30.549 | 48.097 | 82.536 | 154 | 18.02 | 4.82 |
| F | 1 | 1.777 | 31.814 | 48.764 | 82.893 | 165 | 19.32 | 5.16 |
| F | 1 | 1.821 | 27.717 | 46.837 | 81.840 | 132 | 15.59 | 4.14 |
| F | 1 | 1.889 | 27.274 | 45.615 | 81.106 | 108 | 13.22 | 3.43 |
| Al | 1 | 1.792 | 41.201 | 53.755 | 85.640 | 356 | 20.70 | 5.59 |
| Al | 1 | 1.694 | 45.576 | 58.432 | 88.652 | 499 | 27.17 | 7.67 |
| Al | 1 | 1.773 | 43.336 | 55.354 | 86.559 | 397 | 22.91 | 6.22 |
| Al | 1 | 1.791 | 42.482 | 54.723 | 86.233 | 383 | 22.04 | 6.00 |
| Al | 1 | 1.734 | 43.442 | 55.567 | 86.742 | 407 | 23.21 | 6.35 |
| Al | 1 | 1.684 | 46.223 | 58.964 | 88.982 | 514 | 27.90 | 7.90 |
| Al | 1 | 1.776 | 43.183 | 55.233 | 86.482 | 394 | 22.75 | 6.17 |
| Al | 1 | 1.821 | 40.795 | 53.404 | 85.440 | 347 | 20.22 | 5.45 |
| Er | 1 | 2.179 | 13.366 | 40.850 | 78.625 | 287 | 0.48 | 0.12 |
| Er | 1 | 2.151 | 13.465 | 41.001 | 78.702 | 307 | 0.51 | 0.13 |
| Er | 1 | 2.143 | 13.158 | 40.813 | 78.605 | 281 | 0.47 | 0.12 |
| Er | 1 | 2.198 | 13.488 | 40.830 | 78.611 | 283 | 0.47 | 0.12 |
| Er | 1 | 2.147 | 13.173 | 40.954 | 78.680 | 302 | 0.50 | 0.13 |
| Er | 1 | 2.160 | 12.800 | 40.682 | 78.537 | 263 | 0.44 | 0.11 |

### Limits

The motion is harmonic, so the peaks are symmetric. These values have no error bar of their own. No separate long-range electric term is added to the phonons, so the splitting of longitudinal from transverse optical modes is missing at Γ and rough near it.

## Optical properties of Er3Al4O4F13 in polymorph S2

Values are for ordering S2 (P1) alone. It stands for 100% of this polymorph's weight at 300 K, which includes any orderings that have no DFT of their own.

#### Set-up

The cell has 48 atoms, and these vectors in Å, which fix the axes x, y and z and all fractional coordinates: a₁ = (5.0479, -0.0091, -0.0056); a₂ = (-1.0437, 9.7123, -0.0065); a₃ = (-2.3582, -0.8932, 11.8750). The 4f electrons of Er are kept in the core, so their levels, moments and transitions are left out. The ground state is that of r²SCAN+rVV10 in VASP, at 600 eV on a 4×2×2 mesh, with 308 valence electrons.

```
       N       E                     dE             d eps       ncg     rms          rms(c)
DAV:   1    -0.565380236862E+03   -0.56538E+03   -0.98846E+00  8984   0.204E+01    0.514E+00
DAV:   2    -0.565404626339E+03   -0.24389E-01   -0.11695E+00  9096   0.634E+00    0.371E+00
DAV:   3    -0.565398603953E+03    0.60224E-02   -0.41094E-01  9008   0.426E+00    0.158E+00
DAV:   4    -0.565385815315E+03    0.12789E-01   -0.67049E-02  9144   0.183E+00    0.801E-01
DAV:   5    -0.565384657234E+03    0.11581E-02   -0.20766E-02  9248   0.836E-01    0.231E-01
DAV:   6    -0.565384512798E+03    0.14444E-03   -0.19964E-03  9088   0.272E-01    0.161E-01
DAV:   7    -0.565384493476E+03    0.19321E-04   -0.15497E-04  7344   0.104E-01    0.943E-02
DAV:   8    -0.565384458565E+03    0.34911E-04   -0.21834E-04  7768   0.137E-01    0.140E-02
DAV:   9    -0.565384470680E+03   -0.12114E-04   -0.15320E-04  7640   0.701E-02    0.222E-02
DAV:  10    -0.565384466800E+03    0.38801E-05   -0.11259E-05  4032   0.443E-02
   1 F= -.56538447E+03 E0= -.56538447E+03  d E =-.154761E-19
```

Its density was then held while many empty bands were found on other meshes. ε₂ is the sum of the squared dipoles of all the vertical transitions at each energy, integrated by tetrahedra, and ε₁ follows from it by the Kramers–Kronig relation. This treats electrons and holes as independent, so it has no excitons, no local fields and no transitions that need a phonon. These are the optical run's main settings.

```
ENCUT = 600
NBANDS = 325
ISMEAR = -5
SIGMA = 0.03
METAGGA = R2SCAN
LUSE_VDW = True
BPARAM = 11.95
CPARAM = 0.0093
ICHARG = 11
LOPTICS = True
OMEGAMAX = 120
NEDOS = 12001
CSHIFT = 1e-06
```

#### Convergence

On the 4×2×1 mesh VASP's real part begins with the static tensor:

```
  frequency dependent      REAL DIELECTRIC FUNCTION (independent particle, no local field effects) density-density
     E(ev)        X           Y           Z          XY          YZ          ZX
    0.000000    2.307211    2.290678    2.233212    0.011599   -0.000957    0.009336
```

On the 5×3×2 mesh VASP's real part begins with the static tensor:

```
  frequency dependent      REAL DIELECTRIC FUNCTION (independent particle, no local field effects) density-density
     E(ev)        X           Y           Z          XY          YZ          ZX
    0.000000    2.315603    2.298205    2.239196    0.011343   -0.000848    0.010141
```

| Mesh | Distinct points | Bands | Complete to (eV) | Least direct gap (eV) | ε₁(0) along x | Along y | Along z | Mean |
| --- | --- | --- | --- | --- | --- | --- | --- | --- |
| 4×2×1 | 6 | 328 | 26.8 | 6.142 | 2.307 | 2.291 | 2.233 | 2.277 |
| 5×3×2 | 16 | 336 | 27.38 | 6.142 | 2.316 | 2.298 | 2.239 | 2.284 |

A run is complete up to its top band's lowest level, measured from the valence top. VASP rounds the number of bands up to suit its processors, so two meshes can have unlike numbers. The finer mesh is the one used from here on. As a check, the static limit was also summed directly from the dipoles at the mesh's points, as ε = 1 + (8π e²/V) Σ w r²/ΔE, where r² is the squared dipole as a mean over x, y and z, with e² = 14.400 eV Å, V = 581.91 Å³ and w each point's weight with its spins. That gives 2.283, against 2.284 from VASP. Up to 24 eV, where both runs are complete, this sum is 2.114 on the coarser mesh and 2.113 on the finer. The table shows how this sum and the oscillator strengths build up with the transitions' energy.

| Up to (eV) | ε₁(0) so far | Electrons' worth of strength |
| --- | --- | --- |
| 7 | 1.005 | 0.10 |
| 8 | 1.035 | 0.84 |
| 9 | 1.101 | 2.87 |
| 10 | 1.209 | 7.04 |
| 11 | 1.344 | 13.35 |
| 12 | 1.474 | 20.56 |
| 13 | 1.580 | 27.58 |
| 14 | 1.670 | 34.49 |
| 16 | 1.798 | 46.47 |
| 18 | 1.895 | 58.32 |
| 20 | 1.987 | 72.33 |
| 22 | 2.061 | 86.14 |
| 24 | 2.113 | 97.69 |
| 26 | 2.152 | 107.83 |
| 28 | 2.177 | 115.63 |
| 30 | 2.210 | 127.33 |
| all | 2.283 | 161.99 |

A complete set of bands would give about the cell's 308 electrons, so 146 are missing, all in transitions above 27.38 eV. One electron's strength at the energy ΔE adds (4π e² ħ²/mV)/ΔE² = 2.37 eV²/ΔE² to the static permittivity. So the permittivity here is too low, by at most 146 × 2.37/27.38² = 0.46, and by less as far as those transitions lie higher.

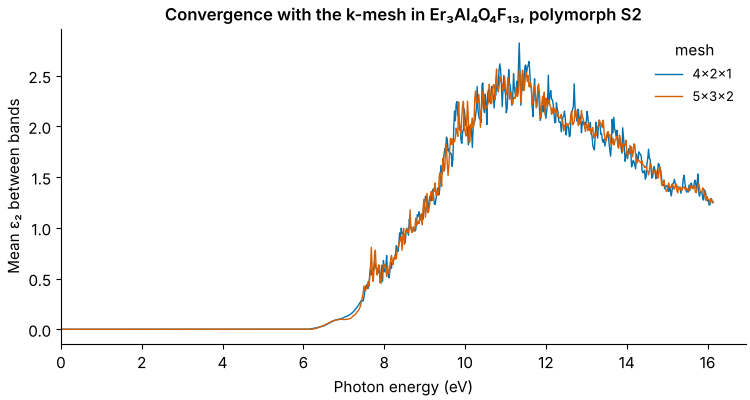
The mean ε₂ of transitions between bands on each k-mesh, as calculated, with no shift and no further smoothing.

#### The gap

The band edges were sought on the finer mesh and in a further run at the held density, at Γ and at the band edges' own points. These are VASP's levels in eV round the gap, where the edges and the least direct gap lie.

```
 k-point     2 :       0.0000    0.0000    0.5000
  band No.  band energies     occupation
    153       0.8486      2.00000
    154       1.0459      2.00000
    155       7.4315      0.00000
    156       7.9940      0.00000
 k-point     1 :       0.0000    0.0000    0.0000
  band No.  band energies     occupation
    153       0.8489      2.00000
    154       1.0457      2.00000
    155       7.1874      0.00000
    156       8.4040      0.00000
```

So r²SCAN+rVV10 has the valence top at (0, 0, 0.5) and the conduction bottom at Γ, and its gap is 7.1874 − 1.0459 = 6.142 eV. The least direct gap is 6.142 eV, at Γ.

A semilocal functional tends to make gaps too narrow, so the levels were calculated again in the hybrid HSE06. A gap needs fewer k-points than a spectrum does. It was run at 500 eV on a 3×2×1 mesh, with the band edges' own points added at no weight where the mesh lacks them. r²SCAN was run first with the same settings and no rVV10, to give the starting orbitals and a gap to compare with.

```
 k-point     5 :       0.0000    0.0000    0.5000
  band No.  band energies     occupation
    153       0.8619      2.00000
    154       1.0584      2.00000
    155       7.5653      0.00000
    156       8.0943      0.00000
 k-point     1 :       0.0000    0.0000    0.0000
  band No.  band energies     occupation
    153       0.8620      2.00000
    154       1.0582      2.00000
    155       7.3151      0.00000
    156       8.4833      0.00000
```

Its gap is 7.3151 − 1.0584 = 6.257 eV, and its least direct gap among these few points 6.257 eV. The hybrid then took these settings and cycles.

```
ENCUT = 500
NBANDS = 176
GGA = PE
LHFCALC = True
HFSCREEN = 0.20787
PRECFOCK = Fast
```

```
       N       E                     dE             d eps       ncg     rms          rms(c)
DAV:   1    -0.386193173815E+03   -0.38619E+03   -0.41796E+00  2752   0.938E+00    0.106E+01
DAV:   2    -0.386249231604E+03   -0.56058E-01   -0.50140E-01  3280   0.424E+00    0.124E+01
DAV:   3    -0.386244137795E+03    0.50938E-02   -0.59138E-02  3504   0.136E+00    0.114E+01
DAV:   4    -0.386238507091E+03    0.56307E-02   -0.66619E-03  2288   0.566E-01    0.903E+00
DAV:   5    -0.386235900663E+03    0.26064E-02   -0.74213E-03  2624   0.412E-01    0.692E+00
DAV:   6    -0.386234678836E+03    0.12218E-02   -0.15834E-03  1584   0.301E-01    0.524E+00
DAV:   7    -0.386234017743E+03    0.66109E-03   -0.71254E-04  1168   0.262E-01    0.394E+00
DAV:   8    -0.386233722642E+03    0.29510E-03   -0.10118E-03  1376   0.299E-01
   1 F= -.38623372E+03 E0= -.38623372E+03  d E =-.213658E-15
```

These are its levels at every point that was run.

```
 k-point     1 :       0.0000    0.0000    0.0000
  band No.  band energies     occupation
    153       0.0413      2.00000
    154       0.2423      2.00000
    155       7.5768      0.00000
    156       8.8489      0.00000
 k-point     2 :       0.3333    0.0000    0.0000
  band No.  band energies     occupation
    153      -0.0872      2.00000
    154       0.0170      2.00000
    155       8.5312      0.00000
    156       8.7112      0.00000
 k-point     3 :       0.0000    0.5000    0.0000
  band No.  band energies     occupation
    153       0.0762      2.00000
    154       0.1379      2.00000
    155       8.1397      0.00000
    156       8.2974      0.00000
 k-point     4 :       0.3333    0.5000    0.0000
  band No.  band energies     occupation
    153      -0.1012      2.00000
    154      -0.0545      2.00000
    155       8.6498      0.00000
    156       8.7092      0.00000
 k-point     5 :       0.0000    0.0000    0.5000
  band No.  band energies     occupation
    153       0.0417      2.00000
    154       0.2429      2.00000
    155       7.8323      0.00000
    156       8.3901      0.00000
```

The valence top lies at (0, 0, 0.5) and the conduction bottom at Γ, so the gap is 7.5768 − 0.2429 = 7.334 eV. Among these points the least direct gap is 7.335 eV, at Γ. At the same settings the hybrid thus changes the gap by +1.077 eV. Those settings, with no rVV10, a lower cutoff and fewer points, take the gap from r²SCAN+rVV10's 6.142 to 6.257 eV, which no error bar here covers. Against the gap of the spectrum's own bands, HSE06's lies 7.3339 − 6.1415 = 1.1924 eV higher. Moving all their empty levels up by that puts their least direct gap at 6.142 + 1.192 = 7.33 eV.

For an error bar both were run again on a 2×1×1 mesh. First r²SCAN, then HSE06:

```
 k-point     3 :       0.0000    0.0000    0.5000
  band No.  band energies     occupation
    153       0.8661      2.00000
    154       1.0626      2.00000
    155       7.5663      0.00000
    156       8.0947      0.00000
 k-point     1 :       0.0000    0.0000    0.0000
  band No.  band energies     occupation
    153       0.8663      2.00000
    154       1.0624      2.00000
    155       7.3159      0.00000
    156       8.4839      0.00000
```

```
 k-point     1 :       0.0000    0.0000    0.0000
  band No.  band energies     occupation
    153       0.0390      2.00000
    154       0.2400      2.00000
    155       7.5817      0.00000
    156       8.8511      0.00000
```

Here the gaps are 7.3159 − 1.0626 = 6.253 eV and 7.5817 − 0.2400 = 7.342 eV, so the hybrid's change is +1.088 eV. HSE06's gaps on the two meshes differ by |7.3339 − 7.3417| = 0.0078 eV.

Heavy atoms' orbitals make up part of the band edges, so r²SCAN was also run with spinors and spin–orbit coupling, self-consistently on a 3×2×1 mesh with the band edges' own points added. Without the coupling it gave edges that are already printed above. These are the edges with it, where each level holds one electron.

```
 k-point     7 :       0.0000    0.0000    0.5000
  band No.  band energies     occupation
    305       0.8587      1.00000
    306       0.8587      1.00000
    307       1.0567      1.00000
    308       1.0567      1.00000
    309       7.5609      0.00000
    310       7.5609      0.00000
    311       8.0864      0.00000
    312       8.0864      0.00000
 k-point     1 :       0.0000    0.0000    0.0000
  band No.  band energies     occupation
    305       0.8589      1.00000
    306       0.8589      1.00000
    307       1.0565      1.00000
    308       1.0565      1.00000
    309       7.3112      0.00000
    310       7.3112      0.00000
    311       8.4529      0.00000
    312       8.4529      0.00000
```

The gap goes from 7.3151 − 1.0584 = 6.257 eV to 7.3112 − 1.0567 = 6.255 eV, a change of -0.002 eV. Added to HSE06's gap, that gives 7.33 eV. The spectrum below leaves the coupling out.

#### Which transitions are allowed

A transition's oscillator strength along an axis is f = ΔE |r|² / (ħ²/2m), with r the dipole between its two states, read from VASP's file WAVEDER. It is added up over degenerate levels, for one spin. ħ²/2m is 3.810 eV Å². Here and below, physical constants are CODATA's. V1 is the highest filled band and C1 the lowest empty one. Here a transition counts as allowed if f reaches 0.05 along some axis, as forbidden if it stays under 0.001, and as weak in between. These are the lowest at the points of the further run, among those from at most the 11 highest filled bands to at most the 7 lowest empty ones, with r²SCAN+rVV10's own energies.

At Γ:

| ΔE (eV) | From | To | r² along x, y, z (Å²) | f along x | f along y | f along z | Kind |
| --- | --- | --- | --- | --- | --- | --- | --- |
| 6.142 | V1 (O p 90%) | C1 (Er s 32%, F s 21%, O s 14%, Al s 14% and Er d 10%) | 0.1003, 0.0886, 0.0009 | 0.1617 | 0.1428 | 0.0014 | allowed |
| 6.338 | V2 (O p 87%) | C1 (Er s 32%, F s 21%, O s 14%, Al s 14% and Er d 10%) | 0.0006, 0.0007, 0.0117 | 0.0009 | 0.0011 | 0.0194 | weak |
| 6.509 | V3 (O p 78%) | C1 (Er s 32%, F s 21%, O s 14%, Al s 14% and Er d 10%) | 0.0898, 0.0568, 0.0040 | 0.1534 | 0.0971 | 0.0068 | allowed |
| 6.538 | V4 (O p 81%) | C1 (Er s 32%, F s 21%, O s 14%, Al s 14% and Er d 10%) | 0.0001, 0.0205, 0.0011 | 0.0003 | 0.0351 | 0.0020 | weak |
| 6.646 | V5 (O p 78% and F p 10%) | C1 (Er s 32%, F s 21%, O s 14%, Al s 14% and Er d 10%) | 0.0251, 0.0000, 0.0003 | 0.0437 | 0.0000 | 0.0004 | weak |
| 6.670 | V6 (O p 77% and F p 10%) | C1 (Er s 32%, F s 21%, O s 14%, Al s 14% and Er d 10%) | 0.0000, 0.0095, 0.0006 | 0.0000 | 0.0166 | 0.0010 | weak |
| 6.949 | V7 (O p 72% and F p 15%) | C1 (Er s 32%, F s 21%, O s 14%, Al s 14% and Er d 10%) | 0.0011, 0.0221, 0.0073 | 0.0019 | 0.0404 | 0.0134 | weak |
| 7.121 | V8 (O p 67% and F p 23%) | C1 (Er s 32%, F s 21%, O s 14%, Al s 14% and Er d 10%) | 0.0030, 0.0028, 0.1199 | 0.0056 | 0.0052 | 0.2242 | allowed |
| 7.151 | V9 (O p 64% and F p 23%) | C1 (Er s 32%, F s 21%, O s 14%, Al s 14% and Er d 10%) | 0.0002, 0.0235, 0.0168 | 0.0004 | 0.0440 | 0.0314 | weak |
| 7.219 | V10 (O p 71% and F p 16%) | C1 (Er s 32%, F s 21%, O s 14%, Al s 14% and Er d 10%) | 0.0180, 0.0121, 0.0481 | 0.0341 | 0.0229 | 0.0912 | allowed |
| 7.255 | V11 (O p 69% and F p 14%) | C1 (Er s 32%, F s 21%, O s 14%, Al s 14% and Er d 10%) | 0.0052, 0.0063, 0.0107 | 0.0099 | 0.0120 | 0.0204 | weak |
| 7.358 | V1 (O p 90%) | C2 (Er d 67%) | 0.0140, 0.0066, 0.0004 | 0.0270 | 0.0127 | 0.0008 | weak |

At (0, 0, 0.5):

| ΔE (eV) | From | To | r² along x, y, z (Å²) | f along x | f along y | f along z | Kind |
| --- | --- | --- | --- | --- | --- | --- | --- |
| 6.386 | V1 (O p 90%) | C1 (Er s 25%, F s 16%, O s 14%, Al s 12% and Er d 12%) | 0.1009, 0.0750, 0.0007 | 0.1691 | 0.1257 | 0.0011 | allowed |
| 6.583 | V2 (O p 87%) | C1 (Er s 25%, F s 16%, O s 14%, Al s 12% and Er d 12%) | 0.0016, 0.0007, 0.0052 | 0.0027 | 0.0012 | 0.0091 | weak |
| 6.755 | V3 (O p 78%) | C1 (Er s 25%, F s 16%, O s 14%, Al s 12% and Er d 12%) | 0.0842, 0.0470, 0.0011 | 0.1493 | 0.0833 | 0.0019 | allowed |
| 6.778 | V4 (O p 81%) | C1 (Er s 25%, F s 16%, O s 14%, Al s 12% and Er d 12%) | 0.0000, 0.0248, 0.0001 | 0.0000 | 0.0442 | 0.0002 | weak |
| 6.885 | V5 (O p 78% and F p 10%) | C1 (Er s 25%, F s 16%, O s 14%, Al s 12% and Er d 12%) | 0.0337, 0.0001, 0.0001 | 0.0609 | 0.0002 | 0.0001 | allowed |
| 6.914 | V6 (O p 77% and F p 10%) | C1 (Er s 25%, F s 16%, O s 14%, Al s 12% and Er d 12%) | 0.0006, 0.0099, 0.0002 | 0.0011 | 0.0180 | 0.0004 | weak |
| 6.948 | V1 (O p 90%) | C2 (Er s 26%, Er d 26% and F s 18%) | 0.0488, 0.0337, 0.0002 | 0.0890 | 0.0615 | 0.0004 | allowed |
| 7.145 | V2 (O p 87%) | C2 (Er s 26%, Er d 26% and F s 18%) | 0.0002, 0.0003, 0.0022 | 0.0003 | 0.0005 | 0.0041 | weak |
| 7.194 | V7 (O p 72% and F p 14%) | C1 (Er s 25%, F s 16%, O s 14%, Al s 12% and Er d 12%) | 0.0021, 0.0194, 0.0031 | 0.0040 | 0.0367 | 0.0059 | weak |
| 7.317 | V3 (O p 78%) | C2 (Er s 26%, Er d 26% and F s 18%) | 0.0287, 0.0192, 0.0002 | 0.0552 | 0.0369 | 0.0004 | allowed |
| 7.341 | V4 (O p 81%) | C2 (Er s 26%, Er d 26% and F s 18%) | 0.0029, 0.0001, 0.0005 | 0.0056 | 0.0002 | 0.0010 | weak |
| 7.380 | V8 (O p 69% and F p 20%) | C1 (Er s 25%, F s 16%, O s 14%, Al s 12% and Er d 12%) | 0.0036, 0.0020, 0.0258 | 0.0070 | 0.0039 | 0.0500 | allowed |

The lowest transition, at Γ, goes from O p 90% to Er s 32%, F s 21%, O s 14%, Al s 14% and Er d 10%. It is allowed, with f = 0.162 along x.

#### The spectrum

These are rows of VASP's imaginary part, every 0.1 eV and then every 0.5, on the 5×3×2 mesh, from just under the gap, before any shift.

```
  frequency dependent IMAGINARY DIELECTRIC FUNCTION (independent particle, no local field effects) density-density
     E(ev)      X         Y         Z        XY        YZ        ZX
    5.900000    0.000000    0.000000    0.000000    0.000000    0.000000    0.000000
    6.000000    0.000000    0.000000    0.000000    0.000000    0.000000    0.000000
    6.100000    0.000000    0.000000    0.000000    0.000000    0.000000    0.000000
    6.200000    0.001656    0.001367    0.000053    0.001334   -0.000158   -0.000191
    6.300000    0.012199    0.010070    0.000392    0.009831   -0.001161   -0.001410
    6.400000    0.032546    0.026938    0.001332    0.026111   -0.002915   -0.003806
    6.500000    0.057020    0.046474    0.004000    0.043849   -0.004113   -0.007003
    6.600000    0.097031    0.067008    0.010048    0.058601   -0.004058   -0.013159
    6.700000    0.129399    0.085612    0.018875    0.051539   -0.000392   -0.019221
    6.800000    0.142278    0.101734    0.025655    0.022068    0.005232   -0.022936
    6.900000    0.147748    0.114692    0.030617   -0.002353    0.007606   -0.025237
    7.000000    0.132476    0.120595    0.034175   -0.017788    0.006350   -0.023027
    7.100000    0.131727    0.128130    0.040198   -0.026256    0.003360   -0.020877
    7.200000    0.157900    0.133498    0.058985   -0.019805   -0.001746   -0.021609
    7.300000    0.216651    0.135906    0.109108   -0.013260   -0.012551   -0.025815
    7.400000    0.293375    0.154611    0.199606   -0.032126   -0.029437   -0.028351
    7.500000    0.665930    0.344617    0.322624   -0.209861   -0.053863   -0.020704
    7.600000    0.535352    0.432577    0.476105   -0.071252   -0.102681   -0.050898
    7.700000    0.809759    0.385827    0.480214   -0.074908   -0.084802    0.117058
    7.800000    0.917009    0.518721    0.406237   -0.276607   -0.057470    0.072280
    7.900000    0.595760    0.457440    0.362813   -0.136416    0.011642    0.010760
    8.000000    0.744891    0.597529    0.464654   -0.160002    0.120162   -0.044077
    8.100000    0.561577    0.518127    0.464768   -0.066856    0.049863    0.098683
    8.200000    0.649782    0.827965    0.508215   -0.077354    0.058853    0.088349
    8.300000    0.649409    0.784639    0.550698    0.014282    0.049124    0.078895
    8.400000    0.836445    1.041649    0.749939    0.056310    0.054626    0.077572
    8.500000    0.864874    0.893393    0.633016   -0.025391   -0.006764    0.204760
    8.600000    1.081873    0.961907    0.814440   -0.059014   -0.012018    0.195329
    8.700000    1.132344    0.855021    0.917774    0.073597    0.069782    0.191657
    8.800000    1.130650    1.073826    0.765532    0.087862    0.072369    0.039235
    8.900000    1.260535    1.200255    0.952672    0.044302    0.130938    0.060221
    9.000000    1.210553    1.284360    1.046285   -0.060332    0.142434    0.090093
    9.100000    1.157034    1.078102    1.244118   -0.053261    0.157966    0.124560
    9.200000    1.263460    1.404280    1.105366   -0.072629    0.204235    0.059110
    9.300000    1.353508    1.355880    1.226682   -0.094990    0.203576    0.102460
    9.400000    1.594822    1.582562    1.254749   -0.212523    0.140354    0.026294
    9.500000    1.595095    1.504183    1.593449   -0.216245   -0.008282    0.151590
    9.600000    1.532826    1.653118    1.681821   -0.246249    0.073857    0.043617
    9.700000    1.772181    1.963281    1.768288   -0.138938    0.009476    0.124556
    9.800000    2.044246    1.886264    1.993843   -0.059714   -0.113548    0.366107
    9.900000    2.129715    2.169243    1.730459    0.090544    0.091000    0.181598
   10.000000    2.088976    2.265786    1.668711    0.138214    0.086811    0.022532
   10.100000    1.888136    1.882480    1.763976    0.033832    0.065572    0.069059
   10.200000    1.996965    1.984674    2.146580   -0.038649   -0.052571   -0.042132
   10.300000    2.509472    2.172629    2.222962    0.006859    0.196118    0.110156
   10.400000    2.428227    2.237935    1.969360   -0.088866    0.011206    0.081340
   10.500000    2.462826    2.022962    1.979225   -0.086433   -0.003413    0.029799
   10.600000    2.647558    2.412194    2.383007    0.047832   -0.005837    0.052162
   10.700000    2.493821    2.351692    2.358682    0.117663   -0.129727    0.058511
   10.800000    2.402045    2.204024    2.422672    0.257183    0.073971    0.127395
   10.900000    2.487431    2.223578    2.546467    0.203519    0.018216    0.030996
   11.000000    2.417196    2.237386    2.399441    0.187997    0.065377   -0.006432
   11.100000    2.309709    2.229372    2.271666    0.225655   -0.005411    0.001393
   11.200000    2.317694    2.285668    2.230297    0.212749    0.031420    0.114339
   11.300000    2.278203    2.369388    2.389554    0.285378    0.024725    0.092898
   11.400000    2.398969    2.321108    2.293533    0.218403    0.052657   -0.075690
   11.500000    2.445330    2.451800    2.647888    0.138747    0.102531    0.004534
   11.600000    2.336280    2.386395    2.512304    0.008072    0.004861   -0.084290
   11.700000    2.280082    2.274902    2.393901    0.031366   -0.107506    0.054326
   11.800000    2.342774    2.479345    2.477053    0.114151    0.145419   -0.009741
   11.900000    2.085119    2.500740    2.144803    0.113096    0.161235    0.027485
   12.000000    2.213378    2.526388    2.250891    0.140672   -0.079760    0.011456
   12.100000    2.014934    2.392249    2.219239    0.046056   -0.040059   -0.070255
   12.200000    2.272528    2.153391    2.156959    0.102726   -0.132294   -0.039729
   12.300000    2.078007    2.069607    2.118043    0.132743   -0.102970   -0.087963
   12.400000    1.992110    2.124431    1.897097    0.141392   -0.087972   -0.117661
   12.500000    1.936490    2.030978    2.115036    0.059364   -0.070237   -0.121905
   12.600000    2.056710    1.926307    2.040143    0.024647   -0.148001   -0.114755
   12.700000    2.016522    2.024790    2.070620    0.056837   -0.194020   -0.139279
   12.800000    2.075136    1.982041    1.892266    0.019906   -0.138215   -0.019079
   12.900000    2.207169    1.944795    2.052365    0.041395   -0.140669    0.007077
   13.000000    2.207068    2.071441    1.885607    0.122387   -0.143120    0.013032
   13.100000    2.024022    1.942498    2.008116    0.099898   -0.035644   -0.195547
   13.200000    2.094176    1.838845    1.770800    0.182204   -0.018252   -0.128917
   13.300000    2.200125    2.024365    1.827796    0.126467   -0.087462   -0.077165
   13.400000    2.140704    1.978106    1.776238    0.227022   -0.011269    0.032175
   13.500000    1.913175    1.961312    1.756177    0.099547   -0.050847   -0.069278
   13.600000    1.839716    1.892542    1.720258    0.199768   -0.018396    0.015613
   13.700000    1.942324    1.941887    1.608048    0.139702    0.035279    0.053408
   13.800000    1.854845    1.892034    1.604149    0.178883   -0.046361    0.077809
   13.900000    1.837710    1.890259    1.428217    0.103017   -0.035383    0.061468
   14.000000    1.884838    1.927455    1.508947    0.045387   -0.019566    0.041912
   14.100000    1.829670    1.839942    1.480327    0.001139   -0.038740    0.084962
   14.200000    1.959415    1.944540    1.691566    0.024155    0.083347    0.028217
   14.300000    1.715144    1.740949    1.559419    0.009085    0.048946   -0.006047
   14.400000    1.713312    1.667557    1.485040   -0.036996    0.052733   -0.017775
   14.500000    1.649941    1.623551    1.369266   -0.004435   -0.005014    0.015841
   14.600000    1.655576    1.726025    1.500255    0.078379   -0.022547    0.000309
   14.700000    1.687064    1.604228    1.366074    0.085730   -0.030605   -0.041907
   14.800000    1.686969    1.551104    1.502990    0.006038   -0.071317   -0.070782
   14.900000    1.468893    1.479303    1.363821    0.064523   -0.067771   -0.044368
   15.000000    1.369493    1.418974    1.281667    0.081484   -0.091172   -0.061423
   15.100000    1.434270    1.373417    1.353591    0.071375   -0.056768   -0.095670
   15.200000    1.400351    1.459215    1.403731    0.083591   -0.073703   -0.057106
   15.300000    1.424038    1.342576    1.327055    0.019940   -0.145490   -0.028545
   15.400000    1.454984    1.322884    1.383710   -0.001688   -0.043888   -0.043684
   15.500000    1.442925    1.348027    1.359236    0.016056   -0.082876   -0.044168
   15.600000    1.462456    1.409160    1.331045    0.000827   -0.109438   -0.076995
   15.700000    1.409100    1.335552    1.299675   -0.029270   -0.049821   -0.031642
   15.800000    1.409455    1.430015    1.339610   -0.037246   -0.030261   -0.013053
   15.900000    1.336198    1.401542    1.395408   -0.033724   -0.083308   -0.028192
   16.000000    1.268001    1.307267    1.282008    0.016162   -0.032092   -0.038461
   16.100000    1.263216    1.354221    1.209102    0.025583   -0.044617   -0.024236
   16.500000    1.311855    1.250606    1.148102   -0.004937   -0.061633    0.044636
   17.000000    1.304674    1.474972    1.205639   -0.019138    0.003802   -0.024609
   17.500000    1.225997    1.368768    1.285543    0.035237   -0.011273   -0.024484
   18.000000    1.269014    1.351680    1.368171    0.026341   -0.052013   -0.065767
   18.500000    1.390920    1.387581    1.387943    0.080985   -0.057606    0.022913
   19.000000    1.380897    1.370638    1.366529    0.023445   -0.010958   -0.011218
   19.500000    1.313180    1.376233    1.367739    0.054012   -0.037108   -0.051168
   20.000000    1.293786    1.385917    1.308914    0.081839    0.036509   -0.022856
   20.500000    1.265226    1.283198    1.380008    0.009996    0.037639    0.015467
   21.000000    1.206540    1.203839    1.325198    0.029516    0.026960    0.009572
   21.500000    1.113799    1.102129    1.260936   -0.033935    0.038098    0.037235
   22.000000    1.070436    1.050767    1.159494   -0.036377   -0.005419    0.023221
   22.500000    1.058233    1.022406    1.075978   -0.083280   -0.004154    0.015385
   23.000000    0.930635    0.856212    0.927295   -0.054459    0.005885   -0.005726
   23.500000    0.949165    0.841330    0.850362   -0.012471    0.024104   -0.002969
```

Every transition under 30 eV was moved up by the 1.192 eV that brings the gap to HSE06's, with its dipole kept, and ε₁ was found again. That takes the mean static permittivity from 2.28 to 2.18, with principal values from 2.14 to 2.22.

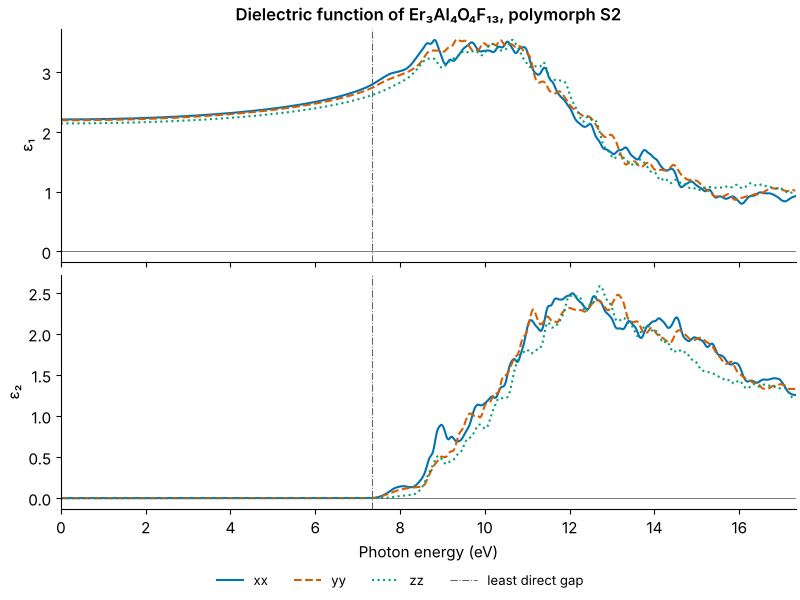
The real (top) and imaginary (bottom) diagonal parts of the dielectric tensor from independent transitions in r²SCAN+rVV10, moved up by 1.19 eV to HSE06's gap, smoothed by 0.05 eV.

The table gives the tensor that results, in the axes above, each value as a mean over 0.02 eV. The complex index is n + ik = √ε, the absorption coefficient is α = 4πk/λ, and the reflectance face on is |(√ε − 1)/(√ε + 1)|². In the table n, k and α are those of the mean of the tensor's diagonal, and R is the mean over its three principal polarisations.

| Energy (eV) | ε₁ xx | ε₁ yy | ε₁ zz | ε₁ xy | ε₁ xz | ε₁ yz | ε₂ xx | ε₂ yy | ε₂ zz | ε₂ xy | ε₂ xz | ε₂ yz | n | k | α (1/µm) | R (%) |
| --- | --- | --- | --- | --- | --- | --- | --- | --- | --- | --- | --- | --- | --- | --- | --- | --- |
| 0.0 | 2.21 | 2.20 | 2.14 | 0.01 | 0.01 | 0.00 | 0.00 | 0.00 | 0.00 | 0.00 | 0.00 | 0.00 | 1.478 | 0.000 | 0.00 | 3.7 |
| 0.5 | 2.21 | 2.20 | 2.15 | 0.01 | 0.01 | 0.00 | 0.00 | 0.00 | 0.00 | 0.00 | 0.00 | 0.00 | 1.479 | 0.000 | 0.00 | 3.7 |
| 1.0 | 2.22 | 2.20 | 2.15 | 0.01 | 0.01 | 0.00 | 0.00 | 0.00 | 0.00 | 0.00 | 0.00 | 0.00 | 1.480 | 0.000 | 0.00 | 3.7 |
| 1.5 | 2.23 | 2.21 | 2.16 | 0.01 | 0.01 | 0.00 | 0.00 | 0.00 | 0.00 | 0.00 | 0.00 | 0.00 | 1.482 | 0.000 | 0.00 | 3.8 |
| 2.0 | 2.24 | 2.22 | 2.17 | 0.01 | 0.01 | 0.00 | 0.00 | 0.00 | 0.00 | 0.00 | 0.00 | 0.00 | 1.486 | 0.000 | 0.00 | 3.8 |
| 2.5 | 2.25 | 2.23 | 2.18 | 0.01 | 0.01 | 0.00 | 0.00 | 0.00 | 0.00 | 0.00 | 0.00 | 0.00 | 1.490 | 0.000 | 0.00 | 3.9 |
| 3.0 | 2.27 | 2.25 | 2.20 | 0.01 | 0.01 | 0.00 | 0.00 | 0.00 | 0.00 | 0.00 | 0.00 | 0.00 | 1.496 | 0.000 | 0.00 | 4.0 |
| 3.5 | 2.29 | 2.27 | 2.22 | 0.01 | 0.01 | 0.00 | 0.00 | 0.00 | 0.00 | 0.00 | 0.00 | 0.00 | 1.503 | 0.000 | 0.00 | 4.0 |
| 4.0 | 2.32 | 2.30 | 2.24 | 0.01 | 0.01 | 0.00 | 0.00 | 0.00 | 0.00 | 0.00 | 0.00 | 0.00 | 1.512 | 0.000 | 0.00 | 4.2 |
| 4.5 | 2.35 | 2.33 | 2.27 | 0.01 | 0.01 | 0.00 | 0.00 | 0.00 | 0.00 | 0.00 | 0.00 | 0.00 | 1.523 | 0.000 | 0.00 | 4.3 |
| 5.0 | 2.39 | 2.37 | 2.30 | 0.01 | 0.01 | 0.00 | 0.00 | 0.00 | 0.00 | 0.00 | 0.00 | 0.00 | 1.535 | 0.000 | 0.00 | 4.5 |
| 5.5 | 2.44 | 2.42 | 2.35 | 0.01 | 0.01 | 0.00 | 0.00 | 0.00 | 0.00 | 0.00 | 0.00 | 0.00 | 1.550 | 0.000 | 0.00 | 4.7 |
| 6.0 | 2.51 | 2.48 | 2.40 | 0.01 | 0.01 | 0.00 | 0.00 | 0.00 | 0.00 | 0.00 | 0.00 | 0.00 | 1.569 | 0.000 | 0.00 | 4.9 |
| 6.4 | 2.57 | 2.54 | 2.45 | 0.01 | 0.02 | 0.00 | 0.00 | 0.00 | 0.00 | 0.00 | 0.00 | 0.00 | 1.587 | 0.000 | 0.00 | 5.1 |
| 6.5 | 2.58 | 2.55 | 2.46 | 0.01 | 0.02 | 0.00 | 0.00 | 0.00 | 0.00 | 0.00 | 0.00 | 0.00 | 1.592 | 0.000 | 0.00 | 5.2 |
| 6.6 | 2.60 | 2.57 | 2.48 | 0.01 | 0.02 | 0.00 | 0.00 | 0.00 | 0.00 | 0.00 | 0.00 | 0.00 | 1.597 | 0.000 | 0.00 | 5.3 |
| 6.7 | 2.62 | 2.59 | 2.49 | 0.01 | 0.02 | 0.00 | 0.00 | 0.00 | 0.00 | 0.00 | 0.00 | 0.00 | 1.602 | 0.000 | 0.00 | 5.4 |
| 6.8 | 2.64 | 2.61 | 2.51 | 0.01 | 0.02 | 0.00 | 0.00 | 0.00 | 0.00 | 0.00 | 0.00 | 0.00 | 1.608 | 0.000 | 0.00 | 5.4 |
| 6.9 | 2.67 | 2.63 | 2.53 | 0.01 | 0.02 | 0.00 | 0.00 | 0.00 | 0.00 | 0.00 | 0.00 | 0.00 | 1.615 | 0.000 | 0.00 | 5.5 |
| 7.0 | 2.69 | 2.65 | 2.55 | 0.01 | 0.02 | 0.00 | 0.00 | 0.00 | 0.00 | 0.00 | 0.00 | 0.00 | 1.621 | 0.000 | 0.00 | 5.6 |
| 7.1 | 2.72 | 2.67 | 2.57 | 0.01 | 0.02 | 0.00 | 0.00 | 0.00 | 0.00 | 0.00 | 0.00 | 0.00 | 1.629 | 0.000 | 0.00 | 5.7 |
| 7.2 | 2.75 | 2.70 | 2.59 | 0.01 | 0.02 | 0.00 | 0.00 | 0.00 | 0.00 | 0.00 | 0.00 | 0.00 | 1.636 | 0.000 | 0.00 | 5.8 |
| 7.3 | 2.78 | 2.73 | 2.61 | 0.02 | 0.02 | 0.00 | 0.00 | 0.00 | 0.00 | 0.00 | 0.00 | 0.00 | 1.645 | 0.000 | 0.00 | 5.9 |
| 7.4 | 2.82 | 2.76 | 2.63 | 0.02 | 0.02 | 0.00 | 0.00 | 0.00 | 0.00 | 0.00 | 0.00 | 0.00 | 1.655 | 0.000 | 0.03 | 6.1 |
| 7.5 | 2.87 | 2.80 | 2.66 | 0.03 | 0.02 | 0.00 | 0.01 | 0.01 | 0.00 | 0.01 | 0.00 | 0.00 | 1.667 | 0.003 | 0.19 | 6.2 |
| 7.6 | 2.91 | 2.84 | 2.69 | 0.03 | 0.01 | 0.00 | 0.03 | 0.03 | 0.00 | 0.03 | 0.00 | 0.00 | 1.678 | 0.006 | 0.49 | 6.4 |
| 7.7 | 2.96 | 2.87 | 2.72 | 0.02 | 0.01 | 0.00 | 0.06 | 0.05 | 0.00 | 0.05 | -0.01 | 0.00 | 1.689 | 0.011 | 0.87 | 6.6 |
| 7.8 | 2.99 | 2.90 | 2.76 | -0.01 | 0.02 | 0.01 | 0.10 | 0.07 | 0.01 | 0.06 | -0.01 | 0.00 | 1.698 | 0.018 | 1.39 | 6.7 |
| 7.9 | 3.00 | 2.93 | 2.79 | -0.05 | 0.02 | 0.01 | 0.13 | 0.09 | 0.02 | 0.05 | -0.02 | 0.00 | 1.705 | 0.023 | 1.85 | 6.8 |
| 8.0 | 3.02 | 2.96 | 2.83 | -0.06 | 0.03 | 0.01 | 0.14 | 0.10 | 0.03 | 0.02 | -0.02 | 0.01 | 1.713 | 0.026 | 2.14 | 6.9 |
| 8.1 | 3.04 | 2.98 | 2.87 | -0.06 | 0.03 | 0.00 | 0.15 | 0.12 | 0.03 | 0.00 | -0.03 | 0.01 | 1.722 | 0.028 | 2.33 | 7.0 |
| 8.2 | 3.09 | 3.02 | 2.91 | -0.05 | 0.04 | 0.00 | 0.13 | 0.12 | 0.03 | -0.02 | -0.02 | 0.01 | 1.734 | 0.028 | 2.30 | 7.2 |
| 8.3 | 3.16 | 3.05 | 2.97 | -0.04 | 0.05 | -0.01 | 0.13 | 0.13 | 0.04 | -0.03 | -0.02 | 0.00 | 1.751 | 0.029 | 2.42 | 7.5 |
| 8.4 | 3.27 | 3.11 | 3.06 | -0.04 | 0.05 | -0.02 | 0.17 | 0.13 | 0.06 | -0.02 | -0.02 | 0.00 | 1.773 | 0.034 | 2.91 | 7.8 |
| 8.5 | 3.36 | 3.17 | 3.14 | -0.06 | 0.06 | -0.02 | 0.23 | 0.14 | 0.12 | -0.01 | -0.03 | -0.01 | 1.796 | 0.044 | 3.82 | 8.1 |
| 8.6 | 3.47 | 3.30 | 3.22 | -0.11 | 0.08 | -0.03 | 0.31 | 0.16 | 0.21 | -0.04 | -0.03 | -0.03 | 1.827 | 0.062 | 5.41 | 8.6 |
| 8.7 | 3.43 | 3.34 | 3.23 | -0.02 | 0.08 | 0.00 | 0.58 | 0.32 | 0.32 | -0.16 | -0.02 | -0.05 | 1.830 | 0.111 | 9.82 | 8.8 |
| 8.8 | 3.57 | 3.34 | 3.22 | 0.00 | 0.11 | 0.01 | 0.53 | 0.40 | 0.42 | -0.08 | -0.02 | -0.08 | 1.841 | 0.123 | 10.93 | 8.9 |
| 8.9 | 3.20 | 3.33 | 3.05 | -0.18 | 0.18 | 0.12 | 0.79 | 0.40 | 0.49 | -0.05 | 0.08 | -0.09 | 1.794 | 0.156 | 14.06 | 8.4 |
| 9.0 | 3.12 | 3.27 | 3.00 | 0.02 | 0.06 | 0.13 | 0.86 | 0.50 | 0.40 | -0.24 | 0.06 | -0.05 | 1.777 | 0.165 | 15.07 | 8.2 |
| 9.1 | 3.04 | 3.34 | 3.12 | 0.10 | 0.08 | 0.16 | 0.65 | 0.45 | 0.37 | -0.14 | 0.00 | 0.02 | 1.785 | 0.137 | 12.67 | 8.2 |
| 9.2 | 3.25 | 3.36 | 3.19 | 0.12 | 0.14 | 0.05 | 0.81 | 0.58 | 0.48 | -0.16 | -0.04 | 0.12 | 1.816 | 0.172 | 16.06 | 8.8 |
| 9.3 | 3.15 | 3.53 | 3.27 | 0.15 | 0.16 | 0.07 | 0.65 | 0.55 | 0.47 | -0.06 | 0.11 | 0.05 | 1.828 | 0.153 | 14.40 | 8.8 |
| 9.4 | 3.27 | 3.51 | 3.26 | 0.13 | 0.07 | 0.01 | 0.65 | 0.81 | 0.51 | -0.07 | 0.09 | 0.06 | 1.838 | 0.179 | 17.08 | 9.1 |
| 9.5 | 3.44 | 3.55 | 3.40 | 0.12 | 0.11 | 0.02 | 0.74 | 0.82 | 0.62 | 0.00 | 0.11 | 0.00 | 1.871 | 0.195 | 18.73 | 9.6 |
| 9.6 | 3.42 | 3.45 | 3.32 | 0.04 | 0.12 | 0.03 | 0.85 | 1.04 | 0.78 | 0.04 | 0.10 | 0.07 | 1.858 | 0.239 | 23.23 | 9.7 |
| 9.7 | 3.54 | 3.31 | 3.37 | 0.09 | 0.08 | 0.00 | 0.94 | 0.96 | 0.71 | -0.02 | 0.22 | 0.00 | 1.860 | 0.234 | 23.03 | 9.7 |
| 9.8 | 3.42 | 3.46 | 3.41 | 0.10 | -0.02 | 0.05 | 1.08 | 1.01 | 0.82 | -0.05 | 0.18 | -0.03 | 1.870 | 0.260 | 25.81 | 10.0 |
| 9.9 | 3.33 | 3.44 | 3.33 | 0.09 | -0.02 | 0.11 | 1.11 | 0.88 | 0.94 | 0.05 | 0.22 | 0.05 | 1.853 | 0.264 | 26.46 | 9.7 |
| 10.0 | 3.32 | 3.49 | 3.31 | 0.02 | -0.04 | 0.07 | 1.15 | 1.14 | 0.80 | 0.09 | 0.06 | 0.09 | 1.857 | 0.277 | 28.11 | 9.9 |
| 10.1 | 3.33 | 3.42 | 3.45 | -0.05 | 0.03 | 0.06 | 1.22 | 1.19 | 0.92 | 0.03 | 0.09 | 0.13 | 1.867 | 0.297 | 30.38 | 10.1 |
| 10.2 | 3.24 | 3.48 | 3.43 | -0.04 | -0.02 | 0.00 | 1.19 | 1.26 | 1.03 | -0.07 | 0.07 | 0.10 | 1.865 | 0.311 | 32.13 | 10.2 |
| 10.3 | 3.47 | 3.47 | 3.46 | 0.05 | -0.01 | 0.13 | 1.19 | 1.14 | 1.23 | -0.05 | 0.13 | 0.20 | 1.888 | 0.314 | 32.80 | 10.5 |
| 10.4 | 3.37 | 3.59 | 3.38 | 0.02 | -0.04 | 0.01 | 1.31 | 1.49 | 1.15 | -0.07 | 0.07 | 0.22 | 1.889 | 0.348 | 36.72 | 10.8 |
| 10.5 | 3.52 | 3.49 | 3.31 | -0.06 | -0.05 | -0.10 | 1.37 | 1.44 | 1.21 | -0.14 | 0.08 | 0.20 | 1.889 | 0.354 | 37.70 | 10.8 |
| 10.6 | 3.37 | 3.49 | 3.52 | -0.03 | 0.05 | -0.18 | 1.57 | 1.56 | 1.25 | -0.21 | 0.04 | 0.15 | 1.899 | 0.385 | 41.33 | 11.2 |
| 10.7 | 3.39 | 3.54 | 3.59 | 0.11 | -0.10 | -0.07 | 1.72 | 1.70 | 1.61 | -0.22 | 0.10 | 0.04 | 1.923 | 0.436 | 47.29 | 12.0 |
| 10.8 | 3.53 | 3.53 | 3.48 | 0.21 | 0.00 | -0.07 | 1.61 | 1.72 | 1.70 | -0.22 | 0.04 | 0.10 | 1.924 | 0.435 | 47.66 | 12.0 |
| 10.9 | 3.41 | 3.39 | 3.16 | 0.25 | 0.00 | -0.12 | 1.78 | 2.02 | 1.72 | -0.13 | 0.14 | 0.03 | 1.886 | 0.487 | 53.83 | 12.0 |
| 11.0 | 3.39 | 3.42 | 3.07 | 0.29 | -0.16 | -0.05 | 2.04 | 1.92 | 1.83 | -0.03 | 0.28 | -0.09 | 1.886 | 0.512 | 57.07 | 12.3 |
| 11.1 | 3.16 | 3.29 | 3.17 | 0.20 | -0.18 | -0.02 | 2.13 | 2.18 | 1.69 | 0.04 | 0.10 | 0.05 | 1.870 | 0.535 | 60.19 | 12.3 |
| 11.2 | 2.99 | 2.85 | 3.10 | 0.16 | -0.12 | -0.03 | 2.04 | 2.12 | 1.65 | 0.11 | 0.02 | 0.11 | 1.808 | 0.535 | 60.78 | 11.5 |
| 11.3 | 2.95 | 2.79 | 2.99 | 0.08 | -0.07 | -0.06 | 1.90 | 1.90 | 1.73 | 0.01 | 0.09 | 0.05 | 1.783 | 0.517 | 59.22 | 11.0 |
| 11.4 | 3.11 | 2.84 | 3.24 | 0.09 | -0.08 | -0.06 | 2.00 | 2.00 | 1.99 | -0.02 | -0.03 | -0.01 | 1.833 | 0.545 | 62.98 | 11.9 |
| 11.5 | 2.92 | 2.72 | 2.94 | 0.18 | 0.00 | 0.03 | 2.40 | 2.19 | 2.14 | -0.02 | 0.09 | 0.21 | 1.802 | 0.622 | 72.52 | 12.5 |
| 11.6 | 2.95 | 2.76 | 2.98 | 0.17 | -0.08 | -0.10 | 2.38 | 2.15 | 1.98 | -0.08 | 0.07 | 0.04 | 1.805 | 0.601 | 70.72 | 12.3 |
| 11.7 | 2.66 | 2.64 | 2.83 | 0.31 | -0.06 | -0.12 | 2.44 | 2.05 | 2.04 | -0.07 | 0.01 | -0.01 | 1.759 | 0.619 | 73.45 | 12.1 |
| 11.8 | 2.57 | 2.65 | 2.81 | 0.20 | -0.06 | -0.12 | 2.51 | 2.31 | 2.29 | 0.07 | 0.01 | 0.00 | 1.767 | 0.671 | 80.25 | 12.8 |
| 11.9 | 2.53 | 2.53 | 2.80 | 0.23 | 0.03 | -0.06 | 2.53 | 2.34 | 2.35 | 0.12 | 0.09 | -0.11 | 1.758 | 0.685 | 82.67 | 12.9 |
| 12.0 | 2.40 | 2.41 | 2.50 | 0.27 | -0.09 | -0.04 | 2.40 | 2.28 | 2.42 | 0.24 | 0.16 | 0.04 | 1.707 | 0.693 | 84.26 | 12.5 |
| 12.1 | 2.21 | 2.36 | 2.45 | 0.13 | -0.13 | -0.07 | 2.50 | 2.26 | 2.51 | 0.18 | 0.05 | 0.03 | 1.690 | 0.717 | 87.94 | 12.8 |
| 12.2 | 2.10 | 2.27 | 2.34 | 0.19 | -0.13 | -0.09 | 2.38 | 2.25 | 2.41 | 0.19 | -0.02 | 0.07 | 1.656 | 0.709 | 87.73 | 12.4 |
| 12.3 | 2.09 | 2.26 | 2.11 | 0.14 | 0.03 | -0.06 | 2.32 | 2.26 | 2.28 | 0.26 | 0.02 | 0.00 | 1.628 | 0.703 | 87.63 | 12.0 |
| 12.4 | 2.08 | 2.30 | 2.30 | 0.06 | -0.07 | -0.07 | 2.30 | 2.31 | 2.24 | 0.20 | 0.10 | 0.01 | 1.645 | 0.694 | 87.21 | 12.0 |
| 12.5 | 2.24 | 2.27 | 2.24 | 0.11 | -0.14 | 0.05 | 2.28 | 2.32 | 2.36 | 0.27 | 0.07 | 0.00 | 1.657 | 0.701 | 88.75 | 12.2 |
| 12.6 | 1.98 | 2.21 | 2.38 | -0.02 | -0.10 | 0.00 | 2.46 | 2.39 | 2.41 | 0.20 | -0.08 | 0.07 | 1.652 | 0.733 | 93.55 | 12.7 |
| 12.7 | 1.90 | 1.98 | 2.07 | -0.08 | -0.07 | -0.05 | 2.46 | 2.46 | 2.67 | 0.17 | 0.03 | 0.09 | 1.612 | 0.784 | 100.96 | 13.3 |
| 12.8 | 1.71 | 1.97 | 1.77 | -0.05 | -0.07 | -0.11 | 2.31 | 2.40 | 2.51 | 0.04 | -0.05 | 0.01 | 1.554 | 0.774 | 100.44 | 12.8 |
| 12.9 | 1.71 | 1.96 | 1.76 | -0.08 | -0.06 | -0.02 | 2.33 | 2.36 | 2.46 | 0.05 | 0.07 | -0.10 | 1.550 | 0.768 | 100.37 | 12.6 |
| 13.0 | 1.69 | 2.01 | 1.64 | 0.02 | -0.14 | -0.01 | 2.30 | 2.48 | 2.43 | 0.09 | -0.01 | 0.15 | 1.545 | 0.778 | 102.54 | 12.8 |
| 13.1 | 1.71 | 1.93 | 1.65 | 0.03 | -0.08 | -0.24 | 2.10 | 2.51 | 2.17 | 0.12 | 0.02 | 0.11 | 1.521 | 0.743 | 98.60 | 11.9 |
| 13.2 | 1.70 | 1.66 | 1.65 | -0.05 | -0.10 | -0.20 | 2.13 | 2.46 | 2.19 | 0.10 | 0.02 | -0.05 | 1.496 | 0.755 | 100.99 | 12.0 |
| 13.3 | 1.78 | 1.39 | 1.49 | 0.02 | -0.09 | -0.20 | 2.04 | 2.33 | 2.22 | 0.05 | -0.06 | -0.06 | 1.457 | 0.755 | 101.75 | 11.9 |
| 13.4 | 1.67 | 1.51 | 1.51 | 0.03 | -0.12 | -0.12 | 2.23 | 2.13 | 2.13 | 0.10 | -0.04 | -0.13 | 1.455 | 0.744 | 100.99 | 11.6 |
| 13.5 | 1.61 | 1.51 | 1.42 | 0.00 | -0.07 | -0.07 | 2.11 | 2.09 | 2.11 | 0.13 | -0.07 | -0.11 | 1.432 | 0.735 | 100.55 | 11.3 |
| 13.6 | 1.49 | 1.43 | 1.45 | -0.01 | -0.08 | -0.08 | 2.02 | 2.18 | 1.94 | 0.14 | -0.15 | -0.11 | 1.409 | 0.727 | 100.17 | 11.0 |
| 13.7 | 1.65 | 1.41 | 1.54 | -0.09 | 0.00 | -0.03 | 1.93 | 2.03 | 2.11 | 0.06 | -0.08 | -0.08 | 1.427 | 0.709 | 98.49 | 10.8 |
| 13.8 | 1.74 | 1.50 | 1.50 | -0.03 | -0.05 | -0.10 | 2.12 | 2.00 | 2.10 | 0.02 | -0.11 | -0.15 | 1.447 | 0.716 | 100.21 | 11.0 |
| 13.9 | 1.71 | 1.54 | 1.39 | 0.00 | 0.05 | -0.02 | 2.09 | 2.08 | 2.10 | 0.05 | -0.13 | -0.20 | 1.440 | 0.726 | 102.31 | 11.1 |
| 14.0 | 1.55 | 1.35 | 1.35 | 0.08 | 0.02 | 0.04 | 2.13 | 2.02 | 1.94 | 0.04 | -0.01 | -0.11 | 1.395 | 0.728 | 103.31 | 11.0 |
| 14.1 | 1.48 | 1.34 | 1.18 | 0.05 | -0.04 | 0.03 | 2.23 | 1.97 | 2.07 | 0.05 | 0.01 | -0.14 | 1.380 | 0.757 | 108.23 | 11.5 |
| 14.2 | 1.41 | 1.35 | 1.25 | 0.05 | -0.08 | 0.07 | 2.16 | 2.02 | 1.87 | 0.11 | 0.01 | -0.14 | 1.371 | 0.735 | 105.83 | 11.0 |
| 14.3 | 1.32 | 1.38 | 1.19 | 0.02 | -0.06 | 0.07 | 2.01 | 1.92 | 1.96 | 0.07 | -0.19 | -0.05 | 1.351 | 0.726 | 105.16 | 10.7 |
| 14.4 | 1.40 | 1.46 | 1.13 | 0.09 | 0.06 | 0.02 | 2.11 | 1.87 | 1.78 | 0.19 | -0.14 | -0.02 | 1.353 | 0.710 | 103.61 | 10.4 |
| 14.5 | 1.32 | 1.45 | 1.24 | 0.05 | 0.07 | 0.05 | 2.22 | 2.02 | 1.82 | 0.13 | -0.06 | -0.06 | 1.371 | 0.737 | 108.35 | 11.0 |
| 14.6 | 1.06 | 1.34 | 1.18 | 0.03 | 0.05 | -0.01 | 2.15 | 2.05 | 1.84 | 0.24 | 0.03 | -0.02 | 1.329 | 0.758 | 112.18 | 11.4 |
| 14.7 | 1.16 | 1.26 | 1.23 | -0.07 | 0.07 | -0.03 | 1.94 | 2.00 | 1.78 | 0.12 | -0.05 | -0.06 | 1.318 | 0.723 | 107.79 | 10.6 |
| 14.8 | 1.14 | 1.15 | 1.05 | -0.04 | 0.04 | 0.03 | 1.86 | 1.94 | 1.71 | 0.19 | 0.03 | -0.03 | 1.277 | 0.719 | 107.89 | 10.4 |
| 14.9 | 1.19 | 1.20 | 1.12 | -0.09 | 0.02 | -0.06 | 1.96 | 1.93 | 1.67 | 0.15 | 0.04 | 0.02 | 1.296 | 0.714 | 107.85 | 10.4 |
| 15.0 | 1.15 | 1.23 | 1.07 | -0.12 | -0.02 | 0.00 | 1.92 | 1.93 | 1.65 | 0.18 | 0.05 | -0.07 | 1.288 | 0.712 | 108.26 | 10.3 |
| 15.1 | 1.08 | 1.13 | 1.06 | -0.24 | 0.00 | 0.02 | 1.89 | 1.96 | 1.49 | 0.06 | 0.05 | -0.05 | 1.261 | 0.706 | 108.07 | 10.2 |
| 15.2 | 0.93 | 1.03 | 1.03 | -0.14 | -0.01 | 0.04 | 1.84 | 1.88 | 1.48 | 0.03 | 0.05 | -0.02 | 1.224 | 0.708 | 109.11 | 10.2 |
| 15.3 | 1.05 | 0.99 | 1.06 | -0.02 | -0.05 | 0.03 | 1.87 | 1.87 | 1.54 | 0.03 | 0.09 | -0.04 | 1.240 | 0.710 | 110.14 | 10.2 |
| 15.4 | 0.87 | 0.86 | 1.04 | -0.07 | -0.08 | 0.01 | 1.91 | 1.85 | 1.58 | 0.01 | 0.01 | 0.06 | 1.209 | 0.735 | 114.73 | 10.8 |
| 15.5 | 0.93 | 0.93 | 1.07 | -0.08 | -0.05 | -0.04 | 1.71 | 1.75 | 1.52 | -0.01 | 0.01 | 0.04 | 1.205 | 0.689 | 108.30 | 9.7 |
| 15.6 | 0.91 | 0.89 | 1.06 | 0.00 | -0.03 | -0.07 | 1.73 | 1.66 | 1.47 | -0.01 | -0.01 | 0.04 | 1.190 | 0.680 | 107.56 | 9.5 |
| 15.7 | 0.85 | 0.94 | 1.09 | -0.01 | -0.08 | -0.04 | 1.65 | 1.64 | 1.39 | -0.01 | 0.01 | -0.02 | 1.181 | 0.661 | 105.13 | 9.1 |
| 15.8 | 0.87 | 0.94 | 1.03 | 0.00 | -0.09 | -0.06 | 1.62 | 1.71 | 1.47 | 0.07 | 0.00 | -0.03 | 1.185 | 0.675 | 108.03 | 9.4 |
| 15.9 | 0.90 | 0.84 | 1.14 | -0.02 | -0.07 | -0.06 | 1.69 | 1.61 | 1.39 | 0.09 | -0.04 | -0.04 | 1.182 | 0.661 | 106.56 | 9.1 |
| 16.0 | 0.86 | 0.92 | 1.12 | 0.01 | -0.07 | -0.08 | 1.69 | 1.55 | 1.51 | 0.03 | -0.07 | -0.08 | 1.187 | 0.666 | 108.03 | 9.2 |
| 16.1 | 0.84 | 0.91 | 1.08 | -0.05 | -0.06 | -0.02 | 1.49 | 1.49 | 1.40 | 0.06 | -0.06 | -0.07 | 1.158 | 0.629 | 102.67 | 8.4 |
| 16.2 | 0.95 | 0.95 | 1.15 | -0.04 | -0.06 | -0.02 | 1.40 | 1.43 | 1.31 | 0.08 | -0.07 | -0.10 | 1.168 | 0.591 | 96.97 | 7.5 |
| 16.3 | 0.94 | 0.94 | 1.16 | -0.06 | -0.04 | 0.00 | 1.44 | 1.41 | 1.38 | 0.07 | -0.10 | -0.06 | 1.173 | 0.601 | 99.32 | 7.7 |
| 16.4 | 0.96 | 0.98 | 1.10 | -0.09 | 0.01 | -0.02 | 1.41 | 1.45 | 1.42 | 0.07 | -0.06 | -0.07 | 1.175 | 0.607 | 100.84 | 7.8 |
| 16.5 | 1.00 | 0.93 | 1.14 | -0.06 | -0.02 | 0.01 | 1.45 | 1.36 | 1.38 | 0.03 | -0.03 | -0.14 | 1.173 | 0.594 | 99.40 | 7.6 |
| 16.6 | 0.96 | 1.02 | 1.11 | -0.08 | 0.01 | 0.04 | 1.46 | 1.33 | 1.40 | 0.01 | -0.04 | -0.05 | 1.177 | 0.594 | 99.97 | 7.6 |
| 16.7 | 0.97 | 1.03 | 1.09 | -0.09 | -0.05 | 0.02 | 1.44 | 1.33 | 1.35 | 0.00 | -0.06 | -0.07 | 1.172 | 0.587 | 99.29 | 7.4 |
| 16.8 | 0.96 | 1.05 | 1.08 | -0.05 | 0.02 | 0.03 | 1.46 | 1.40 | 1.36 | -0.01 | -0.07 | -0.10 | 1.177 | 0.597 | 101.67 | 7.6 |
| 16.9 | 0.92 | 1.06 | 1.03 | -0.05 | 0.00 | 0.01 | 1.42 | 1.34 | 1.29 | -0.03 | -0.04 | -0.06 | 1.159 | 0.583 | 99.82 | 7.3 |
| 17.0 | 0.84 | 1.00 | 1.02 | -0.03 | -0.01 | 0.03 | 1.39 | 1.40 | 1.34 | -0.03 | -0.02 | -0.04 | 1.146 | 0.600 | 103.45 | 7.7 |
| 17.1 | 0.82 | 1.00 | 0.97 | -0.02 | 0.01 | 0.08 | 1.33 | 1.41 | 1.38 | -0.04 | -0.04 | -0.07 | 1.138 | 0.603 | 104.49 | 7.8 |
| 17.2 | 0.89 | 1.04 | 0.95 | 0.00 | 0.03 | 0.03 | 1.28 | 1.32 | 1.27 | 0.02 | -0.04 | -0.04 | 1.134 | 0.568 | 98.94 | 7.0 |
| 17.3 | 0.93 | 1.00 | 1.01 | -0.02 | 0.03 | 0.04 | 1.26 | 1.34 | 1.20 | 0.02 | -0.02 | -0.05 | 1.137 | 0.558 | 97.84 | 6.8 |
| 17.5 | 0.98 | 1.10 | 1.06 | -0.01 | 0.06 | 0.05 | 1.22 | 1.27 | 1.17 | 0.03 | 0.00 | -0.04 | 1.150 | 0.529 | 93.75 | 6.2 |
| 18.0 | 1.00 | 1.15 | 1.23 | -0.01 | -0.04 | 0.02 | 1.27 | 1.39 | 1.27 | 0.00 | 0.01 | 0.00 | 1.195 | 0.548 | 99.92 | 6.6 |
| 18.5 | 1.02 | 1.08 | 1.23 | 0.04 | -0.02 | 0.06 | 1.25 | 1.41 | 1.23 | 0.03 | -0.04 | 0.03 | 1.187 | 0.547 | 102.62 | 6.6 |
| 19.0 | 0.97 | 0.97 | 1.11 | 0.01 | 0.01 | 0.01 | 1.29 | 1.40 | 1.30 | 0.03 | -0.03 | 0.00 | 1.158 | 0.574 | 110.50 | 7.1 |
| 19.5 | 0.97 | 0.96 | 1.12 | 0.00 | 0.00 | 0.02 | 1.35 | 1.41 | 1.38 | 0.07 | -0.05 | -0.05 | 1.168 | 0.591 | 116.74 | 7.5 |
| 20.0 | 0.86 | 0.77 | 0.96 | -0.01 | -0.02 | 0.02 | 1.38 | 1.43 | 1.47 | 0.00 | 0.00 | -0.01 | 1.125 | 0.634 | 128.47 | 8.5 |
| 20.5 | 0.83 | 0.80 | 0.90 | -0.05 | -0.03 | 0.04 | 1.31 | 1.40 | 1.36 | 0.03 | -0.08 | -0.01 | 1.105 | 0.614 | 127.51 | 8.1 |
| 21.0 | 0.76 | 0.64 | 0.84 | 0.00 | 0.02 | 0.07 | 1.32 | 1.39 | 1.33 | 0.04 | -0.06 | 0.03 | 1.069 | 0.629 | 133.94 | 8.6 |
| 21.5 | 0.61 | 0.55 | 0.80 | -0.10 | 0.03 | 0.06 | 1.34 | 1.27 | 1.32 | 0.07 | -0.01 | 0.03 | 1.029 | 0.635 | 138.43 | 9.1 |
| 22.0 | 0.57 | 0.58 | 0.69 | -0.12 | 0.03 | 0.01 | 1.22 | 1.20 | 1.31 | 0.03 | -0.03 | 0.06 | 1.000 | 0.623 | 138.81 | 8.9 |
| 22.5 | 0.54 | 0.51 | 0.60 | -0.12 | 0.04 | 0.00 | 1.10 | 1.17 | 1.31 | -0.03 | 0.05 | 0.03 | 0.966 | 0.619 | 141.16 | 9.2 |
| 23.0 | 0.52 | 0.46 | 0.44 | -0.04 | -0.01 | 0.01 | 1.09 | 1.09 | 1.17 | -0.04 | -0.02 | -0.01 | 0.918 | 0.607 | 141.59 | 9.3 |
| 23.5 | 0.50 | 0.45 | 0.45 | -0.07 | 0.00 | 0.03 | 1.05 | 1.04 | 1.05 | -0.05 | -0.02 | 0.03 | 0.897 | 0.583 | 138.91 | 9.0 |
| 24.0 | 0.44 | 0.40 | 0.38 | -0.03 | -0.01 | -0.01 | 0.94 | 0.88 | 0.97 | -0.06 | -0.01 | 0.05 | 0.844 | 0.553 | 134.55 | 8.9 |
| 24.5 | 0.45 | 0.43 | 0.41 | -0.02 | -0.01 | -0.02 | 0.91 | 0.85 | 0.86 | -0.04 | 0.02 | -0.01 | 0.837 | 0.521 | 129.43 | 8.2 |
| 25.0 | 0.47 | 0.43 | 0.44 | -0.03 | 0.01 | -0.01 | 0.88 | 0.85 | 0.81 | -0.03 | 0.03 | 0.02 | 0.838 | 0.505 | 128.01 | 7.8 |

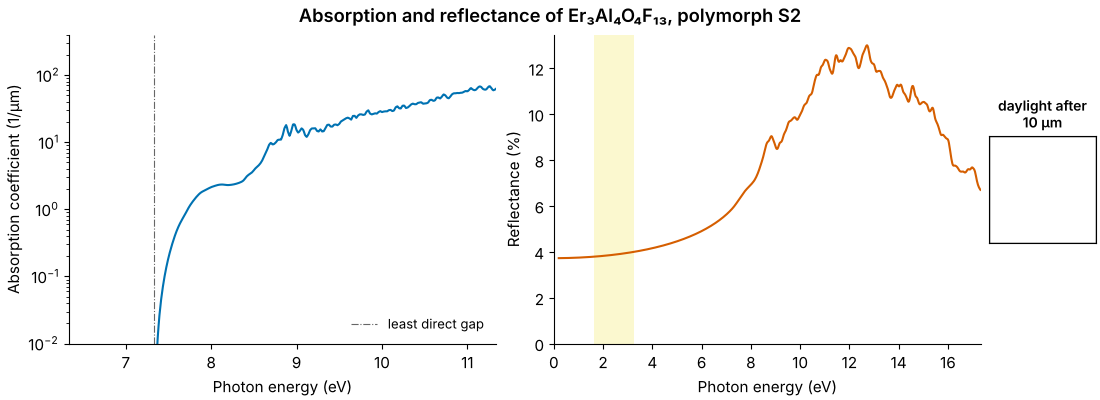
The absorption coefficient of the mean permittivity (left), and the reflectance face on as a mean over polarisations, smoothed by 0.05 eV (middle), moved up by 1.19 eV to HSE06's gap. Yellow marks the visible range. The square is the colour of daylight after 10 µm of the crystal, with no loss to reflection.

Daylight that has passed 10 µm of the crystal has the CIELAB coordinates L* 100, a* 0, b* 0, which is colourless. With no shift it has L* 100, a* 0, b* 0, which is colourless. Daylight and the eye are the CIE's standards, D65 and the observer of 1931.

These are the most prominent peaks of the mean ε₂ between bands below 17 eV, after smoothing by 0.1 eV. The shares are those of the transitions within 0.25 eV of each, by the shells on which they start and end.

| Energy (eV) | ε₂ | Largest shares |
| --- | --- | --- |
| 12.68 | 2.43 | F p → Er d 43% and O p → Er d 19% |

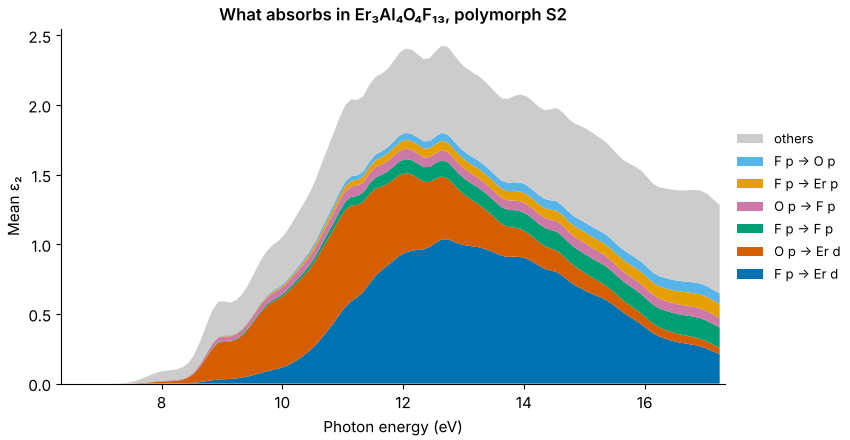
The mean ε₂, moved up by 1.19 eV to HSE06's gap, smoothed by 0.1 eV and split by the shells on which its transitions start and end. The shares are those at the coarser mesh's points, by the states' weights in the atoms' spheres.

#### Energy loss and films

A fast electron loses energy in proportion to −Im(1/ε), which peaks at a plasmon, where ε₁ passes through zero. A peak at which ε₁ stays far from zero comes from transitions between bands, and the main plasmon can lie above the range shown. Local fields, which are left out, move such peaks, and transitions above 30 eV count here only by their static part. The curve is highest near the end of its range, and isn't reliable there, since local fields can damp such a rise strongly and the calculated bands are running out.

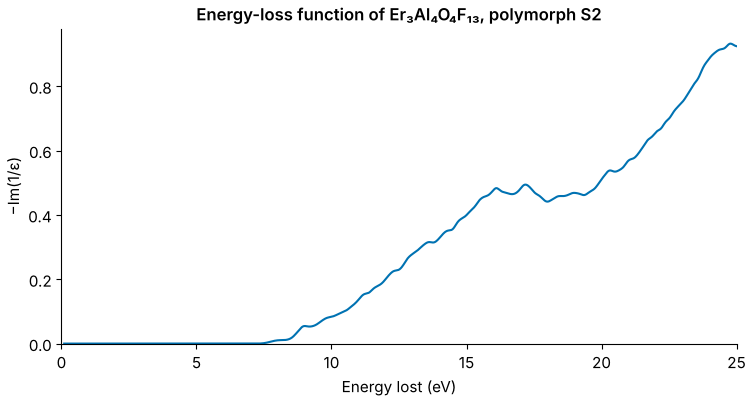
The loss function of the mean permittivity, as fast electrons would see it at small angles, moved up by 1.19 eV to HSE06's gap, smoothed by 0.1 eV.

A free-standing film of thickness d passes the share |(1 − r²) e^(iδ) / (1 − r² e^(2iδ))|² of the light, with r = (√ε − 1)/(√ε + 1) and δ = 2π √ε d/λ. The table gives it in %, for the mean permittivity.

| Wavelength (nm) | 50 nm | 200 nm | 1000 nm |
| --- | --- | --- | --- |
| 193 | 94.0 | 87.4 | 81.7 |
| 248 | 85.5 | 83.7 | 85.6 |
| 355 | 85.8 | 89.4 | 85.2 |
| 405 | 87.4 | 85.4 | 86.7 |
| 486 | 89.8 | 93.3 | 97.2 |
| 589 | 92.2 | 100.0 | 99.6 |
| 656 | 93.4 | 98.6 | 86.0 |
| 1064 | 97.2 | 86.4 | 94.0 |
| 1550 | 98.6 | 87.7 | 98.7 |
| 2500 | 99.5 | 93.1 | 95.5 |

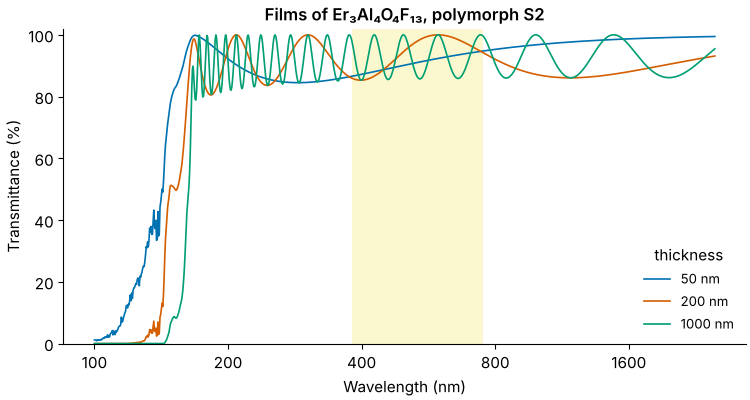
The transmittance of free-standing films of fine grains, with their interference fringes, moved up by 1.19 eV to HSE06's gap. Yellow marks the visible range.

#### Refractive index

Under the gap the principal indices are the roots of the tensor's eigenvalues, and the birefringence is the greatest less the least. The lattice's part, which lowers the index in the infrared, is left out.

| Wavelength (nm) | Least | Middle | Greatest | Mean | Birefringence |
| --- | --- | --- | --- | --- | --- |
| 193 | 1.565 | 1.592 | 1.605 | 1.588 | 0.040 |
| 248 | 1.517 | 1.539 | 1.549 | 1.535 | 0.032 |
| 355 | 1.488 | 1.506 | 1.516 | 1.503 | 0.028 |
| 405 | 1.482 | 1.500 | 1.509 | 1.497 | 0.027 |
| 486 | 1.476 | 1.494 | 1.503 | 1.491 | 0.027 |
| 589 | 1.472 | 1.489 | 1.498 | 1.487 | 0.026 |
| 656 | 1.471 | 1.488 | 1.497 | 1.485 | 0.026 |
| 1064 | 1.467 | 1.483 | 1.492 | 1.481 | 0.026 |
| 1550 | 1.465 | 1.482 | 1.491 | 1.479 | 0.025 |
| 2500 | 1.465 | 1.481 | 1.490 | 1.478 | 0.025 |
| 5000 | 1.464 | 1.481 | 1.490 | 1.478 | 0.025 |

The Abbe number is (n₅₈₉ − 1)/(n₄₈₆ − n₆₅₆) = 0.4867/0.00599 = 81. Infrared phonons and excitons, which are missing, would both lower it.

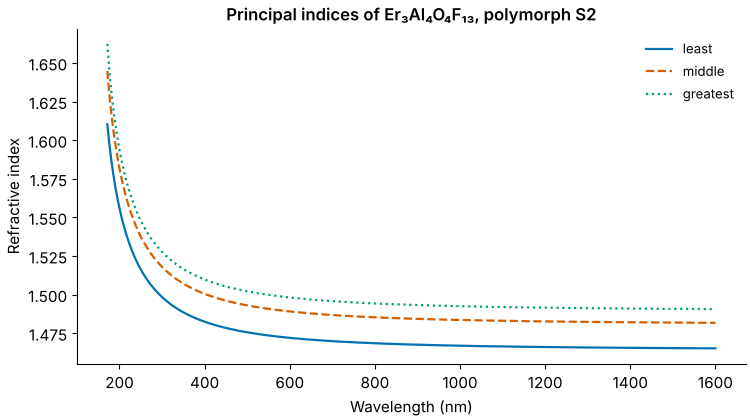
The three principal refractive indices where the crystal doesn't absorb by direct transitions, moved up by 1.19 eV to HSE06's gap. The lattice's part is left out.

Up to 5.50 eV the mean permittivity fits Sellmeier's form n² = 1.4165 + 0.7682 λ²/(λ² − 0.01124), with λ in µm, and misses by 7.0e-05 as a root mean square. From it come the group index, n − λ dn/dλ, and the dispersion of the group velocity, λ³/(2πc²) d²n/dλ². The lattice's part, which turns the dispersion negative in the infrared, is left out.

| Wavelength (nm) | Index | Group index | Dispersion (fs²/mm) |
| --- | --- | --- | --- |
| 248 | 1.535 | 1.672 | 229 |
| 355 | 1.503 | 1.558 | 116 |
| 405 | 1.497 | 1.538 | 95 |
| 486 | 1.491 | 1.518 | 74 |
| 589 | 1.487 | 1.505 | 58 |
| 656 | 1.485 | 1.499 | 51 |
| 1064 | 1.481 | 1.486 | 30 |
| 1550 | 1.479 | 1.482 | 20 |
| 2500 | 1.479 | 1.479 | 12 |

#### Excitons

The gap is indirect, so this is the exciton between the two band edges, and not the one that light makes directly. The band structure's run gave the edges' curvatures along x, y and z, as inverse masses in units of the free electron's: 0.640, 0.535, 0.000 for holes and 1.827, 1.774, 1.564 for electrons. Their means are 0.392 and 1.722, so the reduced mass is μ = 1/(0.392 + 1.722) = 0.473. With the electronic permittivity ε = 2.18, the hydrogen model binds an exciton by 13.606 eV × μ/ε² = 1349 meV, at a radius of 0.529 Å × ε/μ = 2.4 Å. That radius is under 8 Å, the least at which the model is trusted here, so the number only says that the exciton is tightly bound.

#### Error bars

Each value was found again from the coarser mesh's spectrum, and with the gap raised by its own error bar. Its error bar is the root of the sum of the two changes' squares. That covers the sampling of the Brillouin zone alone. The last column has each value with r²SCAN+rVV10's own gap, and so shows how much it hangs on the functional. Neither covers excitons, local fields or the lattice's motion.

|  | Finer mesh | Coarser mesh | Gap raised by its error bar | ± | With no shift |
| --- | --- | --- | --- | --- | --- |
| Mean electronic permittivity after the shift | 2.185 | 2.186 | 2.184 | 0.001 | 2.284 |
| Least principal permittivity | 2.144 | 2.146 | 2.143 | 0.003 | 2.238 |
| Greatest principal permittivity | 2.218 | 2.218 | 2.218 | 0.000 | 2.322 |
| Mean index at 589 nm | 1.4867 | 1.4871 | 1.4866 | 0.0004 | 1.5230 |
| Birefringence at 589 nm without local fields | 0.0262 | 0.0252 | 0.0261 | 0.0010 | 0.0292 |
| Abbe number | 81.3 | 81.1 | 81.4 | 0.2 | 64.6 |
| Energy at which absorption first reaches 1 per µm (eV) | 7.725 | 7.748 | 7.733 | 0.024 | 6.569 |
| Absorption 0.5 eV above the least direct gap (1/µm) | 1.57 | 1.42 | 1.57 | 0.15 | 1.32 |
| Absorption 1 eV above the least direct gap (1/µm) | 2.50 | 3.40 | 2.50 | 0.90 | 2.13 |
| Reflectance at 589 nm (%) | 3.83 | 3.84 | 3.83 | 0.01 | 4.30 |

The error bar of HSE06's gaps is the 0.0078 eV between its two meshes, and covers the mesh alone.

#### Limits

The shift rests on HSE06. Another hybrid can give another gap, which the error bars don't cover.

The exciton's radius is too small for the hydrogen model, so its binding is only a rough size.

Local fields differ between the axes, so they can change the birefringence by far more than its error bar here. A self-consistent response to a field includes them, and this spectrum doesn't.



Further known sources of error: the limited number of empty bands.

## Carrier masses of Er3Al4O4F13 (S2)

The bands are VASP's, in r²SCAN, with a Hubbard U where the polymorph has one.

The values are those of state S2, which stands for the polymorph.

### The bands

The cell, in Å, is the one relaxed in r²SCAN+rVV10, with 48 atoms. Tensors below are in its Cartesian frame, directions in square brackets are the nearest short multiples of its vectors, within 8°, and k-points are fractions of its reciprocal vectors.

```
    5.0479    -0.0091    -0.0056
   -1.0437     9.7123    -0.0065
   -2.3582    -0.8932    11.8750
```

The density was found in r²SCAN without spin–orbit coupling, in VASP, with plane waves to 500 eV on a 5×3×3 mesh. rVV10, which serves the forces, is left out.

VASP printed these iterations, with the energy, its change and the residuals:

```
       N       E                     dE             d eps       ncg     rms          rms(c)
DAV:   1    -0.575697411154E+03   -0.57570E+03   -0.90403E+00 17032   0.183E+01    0.503E+00
DAV:   2    -0.575704849077E+03   -0.74379E-02   -0.92252E-01 17120   0.481E+00    0.372E+00
DAV:   3    -0.575699015729E+03    0.58333E-02   -0.32004E-01 17112   0.333E+00    0.155E+00
DAV:   4    -0.575690147868E+03    0.88679E-02   -0.53861E-02 17616   0.147E+00    0.648E-01
DAV:   5    -0.575689227217E+03    0.92065E-03   -0.10552E-02 17848   0.516E-01    0.192E-01
DAV:   6    -0.575688846103E+03    0.38111E-03   -0.37292E-04  9240   0.152E-01    0.130E-01
DAV:   7    -0.575688828692E+03    0.17411E-04   -0.18225E-04  8256   0.170E-01    0.443E-02
DAV:   8    -0.575688834258E+03   -0.55663E-05   -0.16258E-04  7728   0.125E-01    0.330E-02
DAV:   9    -0.575688851274E+03   -0.17016E-04   -0.12688E-04  7584   0.127E-01    0.320E-02
DAV:  10    -0.575688853931E+03   -0.26563E-05   -0.11088E-04  7080   0.104E-01    0.475E-02
DAV:  11    -0.575688841658E+03    0.12272E-04   -0.96146E-05  7320   0.108E-01    0.121E-02
DAV:  12    -0.575688845183E+03   -0.35245E-05   -0.92209E-05  6896   0.790E-02
   1 F= -.57568885E+03 E0= -.57568885E+03  d E =-.453815E-18
```

Transport needs the bands' slopes within a few kT of each edge, which a uniform mesh smooths over where a valley is narrow. So the levels were found on an 8×4×4 mesh, and its spacing was then halved, up to three times, wherever a band bends sharply near an edge. That gave 117 distinct k-points, 68 of them on the uniform mesh. 12 valence and 3 conduction bands come within 1.2 eV of the edges, and BoltzTraP2 fitted each by a Fourier series that reaches 88 Å in real space. The density, the levels and the fit took 10526 s on 16 CPUs (Intel Xeon).

These are the levels in eV that VASP returned at those k-points, beginning with the nearest to either edge. V1 is the highest valence level and C1 the lowest conduction level.

| k | V3 | V2 | V1 | C1 | C2 | C3 |
| --- | --- | --- | --- | --- | --- | --- |
| (0, 0, 0) | 0.6897 | 0.8613 | 1.0574 | 7.3152 | 8.4828 | 8.5867 |
| (0, 0, 0.5) | 0.6880 | 0.8611 | 1.0576 | 7.5655 | 8.0939 | 8.5636 |
| (0, 0, 0.375) | 0.6883 | 0.8612 | 1.0576 | 7.5110 | 8.1734 | 8.5651 |
| (0, 0, 0.25) | 0.6889 | 0.8612 | 1.0575 | 7.4143 | 8.3301 | 8.5705 |
| (0, 0, 0.125) | 0.6894 | 0.8613 | 1.0575 | 7.3414 | 8.4492 | 8.5805 |
| (0, 0.125, 0.25) | 0.6901 | 0.8643 | 1.0448 | 7.4639 | 8.3368 | 8.5674 |
| (0, 0.125, 0.375) | 0.6907 | 0.8642 | 1.0448 | 7.5576 | 8.1905 | 8.5713 |
| (0, 0.125, 0.125) | 0.6902 | 0.8644 | 1.0447 | 7.3893 | 8.4486 | 8.5629 |
| (0, 0.125, 0.5) | 0.6915 | 0.8642 | 1.0447 | 7.6019 | 8.1264 | 8.5689 |
| (0, 0.125, −0.375) | 0.6921 | 0.8642 | 1.0446 | 7.5416 | 8.2120 | 8.5695 |
| (0, 0.125, 0) | 0.6908 | 0.8645 | 1.0445 | 7.3592 | 8.4793 | 8.5663 |
| (0, 0.125, −0.25) | 0.6922 | 0.8643 | 1.0445 | 7.4479 | 8.3563 | 8.5735 |
| (0, 0.125, −0.125) | 0.6917 | 0.8645 | 1.0445 | 7.3803 | 8.4532 | 8.5734 |
| (0.062, 0, 0.375) | 0.6986 | 0.8447 | 1.0423 | 7.5706 | 8.1642 | 8.5567 |
| (0.062, 0, 0.5) | 0.6980 | 0.8447 | 1.0423 | 7.5981 | 8.1297 | 8.5552 |
| (0.062, 0, −0.375) | 0.6971 | 0.8448 | 1.0423 | 7.5255 | 8.2405 | 8.5546 |
| (0.062, 0, 0.25) | 0.6984 | 0.8448 | 1.0422 | 7.4780 | 8.3007 | 8.5564 |
| (0.062, 0, 0) | 0.6970 | 0.8451 | 1.0421 | 7.3591 | 8.4765 | 8.5520 |
| (0.062, 0, 0.125) | 0.6978 | 0.8449 | 1.0421 | 7.3973 | 8.4236 | 8.5539 |
| (0.062, 0, −0.25) | 0.6964 | 0.8449 | 1.0421 | 7.4331 | 8.3906 | 8.5537 |
| (0.062, 0, −0.125) | 0.6964 | 0.8450 | 1.0420 | 7.3720 | 8.4728 | 8.5520 |
| (0.062, −0.125, −0.375) | 0.7122 | 0.8454 | 1.0396 | 7.5656 | 8.2485 | 8.5555 |
| (0.062, −0.125, −0.25) | 0.7109 | 0.8456 | 1.0396 | 7.4744 | 8.3931 | 8.5467 |
| (0.062, −0.125, 0.5) | 0.7133 | 0.8453 | 1.0395 | 7.6301 | 8.1503 | 8.5607 |
| (0.062, −0.125, −0.125) | 0.7103 | 0.8456 | 1.0394 | 7.4109 | 8.4744 | 8.5426 |
| (0.062, −0.125, 0) | 0.7108 | 0.8457 | 1.0393 | 7.3938 | 8.4766 | 8.5491 |
| (0.062, −0.125, 0.375) | 0.7136 | 0.8454 | 1.0393 | 7.5942 | 8.1951 | 8.5631 |
| (0.062, −0.125, 0.125) | 0.7119 | 0.8456 | 1.0392 | 7.4268 | 8.4324 | 8.5555 |
| (0.062, −0.125, 0.25) | 0.7131 | 0.8455 | 1.0392 | 7.5027 | 8.3258 | 8.5606 |
| (0.062, 0.125, 0.125) | 0.6803 | 0.8522 | 1.0198 | 7.4520 | 8.4232 | 8.5378 |
| (0.062, 0.125, 0) | 0.6799 | 0.8524 | 1.0196 | 7.4106 | 8.4707 | 8.5333 |
| (0.062, 0.125, −0.125) | 0.6795 | 0.8524 | 1.0195 | 7.4186 | 8.4714 | 8.5351 |
| (0.062, −0.25, −0.125) | 0.7208 | 0.8541 | 1.0135 | 7.5305 | 8.4185 | 8.5315 |
| (0.062, −0.25, 0) | 0.7211 | 0.8541 | 1.0133 | 7.5106 | 8.4144 | 8.5475 |
| (0, 0.25, 0.25) | 0.7056 | 0.8730 | 1.0128 | 7.5894 | 8.3646 | 8.4897 |
| (0, 0.25, 0.5) | 0.7076 | 0.8728 | 1.0126 | 7.7057 | 8.2155 | 8.5272 |
| (0, 0.25, 0.125) | 0.7046 | 0.8731 | 1.0126 | 7.5177 | 8.4010 | 8.5260 |
| (0, 0.25, 0) | 0.7046 | 0.8731 | 1.0124 | 7.4858 | 8.4028 | 8.5485 |
| (0, 0.25, −0.25) | 0.7066 | 0.8730 | 1.0122 | 7.5607 | 8.3760 | 8.5562 |
| (0, 0.25, −0.125) | 0.7054 | 0.8731 | 1.0122 | 7.5013 | 8.4029 | 8.5559 |
| (0.125, −0.125, 0) | 0.7104 | 0.8139 | 1.0078 | 7.5104 | 8.4653 | 8.5067 |
| (0.125, −0.125, 0.125) | 0.7118 | 0.8138 | 1.0078 | 7.5529 | 8.4239 | 8.5090 |
| (0.125, 0, 0.5) | 0.7028 | 0.8056 | 1.0032 | 7.6926 | 8.2270 | 8.5243 |
| (0.125, 0, 0.25) | 0.7028 | 0.8057 | 1.0031 | 7.6150 | 8.3132 | 8.5198 |
| (0.125, 0, −0.25) | 0.7002 | 0.8060 | 1.0030 | 7.5321 | 8.4456 | 8.5132 |
| (0.125, 0, 0.125) | 0.7017 | 0.8059 | 1.0030 | 7.5327 | 8.4119 | 8.5159 |
| (0.125, 0, 0) | 0.7004 | 0.8061 | 1.0029 | 7.4854 | 8.4607 | 8.5115 |
| (0.125, 0, −0.125) | 0.6998 | 0.8062 | 1.0029 | 7.4853 | 8.4746 | 8.5085 |
| (0.125, −0.25, 0.5) | 0.7152 | 0.8286 | 0.9874 | 7.8089 | 8.2972 | 8.4750 |
| (0.125, −0.25, −0.25) | 0.7123 | 0.8286 | 0.9874 | 7.6698 | 8.4317 | 8.4886 |
| (0.125, −0.25, 0) | 0.7127 | 0.8284 | 0.9871 | 7.6130 | 8.4231 | 8.5131 |
| (0.125, −0.25, 0.25) | 0.7156 | 0.8285 | 0.9870 | 7.7197 | 8.3714 | 8.4879 |
| (0.062, 0.25, 0) | 0.6700 | 0.8657 | 0.9830 | 7.5410 | 8.4006 | 8.5157 |
| (0.062, 0.25, −0.125) | 0.6699 | 0.8658 | 0.9828 | 7.5445 | 8.4085 | 8.5181 |
| (0.062, −0.375, −0.125) | 0.7221 | 0.8683 | 0.9772 | 7.7138 | 8.2393 | 8.5495 |
| (0, 0.375, 0) | 0.7204 | 0.8857 | 0.9771 | 7.6772 | 8.2033 | 8.5700 |
| (0.062, −0.375, 0) | 0.7221 | 0.8683 | 0.9771 | 7.6935 | 8.2386 | 8.5578 |
| (0, 0.375, −0.125) | 0.7209 | 0.8857 | 0.9769 | 7.6875 | 8.2242 | 8.5731 |
| (0.125, 0.125, 0) | 0.6825 | 0.8107 | 0.9744 | 7.5408 | 8.4508 | 8.5022 |
| (0.125, 0.125, −0.125) | 0.6819 | 0.8109 | 0.9743 | 7.5365 | 8.4668 | 8.4986 |
| (0.188, −0.125, 0) | 0.6954 | 0.7935 | 0.9631 | 7.6945 | 8.4402 | 8.4769 |
| (0.188, −0.125, −0.125) | 0.6943 | 0.7935 | 0.9631 | 7.6873 | 8.4450 | 8.4814 |
| (0, 0.5, 0) | 0.7265 | 0.8939 | 0.9599 | 7.8503 | 8.0196 | 8.5924 |
| (0, 0.5, 0.25) | 0.7281 | 0.8938 | 0.9596 | 7.9025 | 8.1024 | 8.5438 |
| (0, 0.5, 0.5) | 0.7297 | 0.8937 | 0.9594 | 7.9706 | 8.2361 | 8.4343 |
| (0.188, 0, 0) | 0.6914 | 0.7742 | 0.9541 | 7.6781 | 8.4332 | 8.4823 |
| (0.188, 0, −0.125) | 0.6904 | 0.7743 | 0.9541 | 7.6671 | 8.4438 | 8.4829 |
| (0.125, 0.25, 0.25) | 0.6618 | 0.8258 | 0.9386 | 7.7907 | 8.3602 | 8.4782 |
| (0.125, 0.25, 0.5) | 0.6615 | 0.8262 | 0.9383 | 7.8332 | 8.3430 | 8.4867 |
| (0.125, 0.25, 0) | 0.6595 | 0.8265 | 0.9378 | 7.6683 | 8.4093 | 8.4750 |
| (0.125, 0.25, −0.25) | 0.6593 | 0.8268 | 0.9376 | 7.6951 | 8.4349 | 8.4688 |
| (0.125, 0.5, 0) | 0.6837 | 0.8543 | 0.9177 | 7.9511 | 8.1419 | 8.4942 |
| (0.125, 0.5, 0.25) | 0.6865 | 0.8544 | 0.9175 | 8.0143 | 8.2399 | 8.4805 |
| (0.125, 0.5, −0.25) | 0.6834 | 0.8546 | 0.9174 | 7.9802 | 8.1772 | 8.4946 |
| (0.125, 0.5, 0.5) | 0.6863 | 0.8547 | 0.9173 | 8.0516 | 8.3074 | 8.4651 |
| (0.25, 0, −0.25) | 0.6770 | 0.7643 | 0.9069 | 7.9112 | 8.4023 | 8.4680 |
| (0.25, 0, 0) | 0.6789 | 0.7636 | 0.9068 | 7.9114 | 8.3933 | 8.4660 |
| (0.25, 0, 0.25) | 0.6805 | 0.7642 | 0.9067 | 8.0196 | 8.3808 | 8.4615 |
| (0.25, 0, 0.5) | 0.6786 | 0.7648 | 0.9067 | 8.0173 | 8.4000 | 8.4678 |
| (0.25, −0.25, 0.5) | 0.6865 | 0.7964 | 0.9010 | 8.0923 | 8.3798 | 8.4857 |
| (0.25, −0.25, 0) | 0.6873 | 0.7950 | 0.9009 | 7.9882 | 8.3782 | 8.4872 |
| (0.25, −0.25, 0.25) | 0.6889 | 0.7957 | 0.9009 | 8.0812 | 8.3790 | 8.4720 |
| (0.25, −0.25, −0.25) | 0.6849 | 0.7956 | 0.9009 | 7.9971 | 8.3785 | 8.4950 |
| (0.25, 0.25, 0.25) | 0.6687 | 0.7273 | 0.8454 | 8.1380 | 8.3565 | 8.4930 |
| (0.25, 0.25, 0.5) | 0.6667 | 0.7286 | 0.8454 | 8.1218 | 8.3738 | 8.5001 |
| (0.25, 0.25, 0) | 0.6666 | 0.7277 | 0.8449 | 8.0547 | 8.3588 | 8.4823 |
| (0.25, 0.25, −0.25) | 0.6645 | 0.7289 | 0.8449 | 8.0444 | 8.3693 | 8.4867 |
| (0.375, 0, −0.25) | 0.6476 | 0.7716 | 0.8364 | 8.2956 | 8.3515 | 8.4321 |
| (0.375, 0, 0) | 0.6504 | 0.7712 | 0.8361 | 8.2942 | 8.3592 | 8.4388 |
| (0.375, 0, 0.5) | 0.6476 | 0.7728 | 0.8358 | 8.2951 | 8.3852 | 8.4399 |
| (0.375, 0, 0.25) | 0.6504 | 0.7725 | 0.8355 | 8.2938 | 8.3900 | 8.4536 |
| (0.25, 0.5, 0.25) | 0.6685 | 0.7815 | 0.8344 | 8.2443 | 8.3391 | 8.4939 |
| (0.25, 0.5, 0.5) | 0.6659 | 0.7822 | 0.8344 | 8.2417 | 8.3412 | 8.5261 |
| (0.25, 0.5, 0) | 0.6666 | 0.7814 | 0.8341 | 8.2012 | 8.3244 | 8.4506 |
| (0.25, 0.5, −0.25) | 0.6640 | 0.7821 | 0.8341 | 8.2010 | 8.3240 | 8.4686 |
| (0.375, −0.25, 0) | 0.6724 | 0.7672 | 0.8297 | 8.3030 | 8.3719 | 8.4797 |
| (0.375, −0.25, 0.25) | 0.6721 | 0.7682 | 0.8295 | 8.3011 | 8.3912 | 8.5064 |
| (0.375, −0.25, −0.25) | 0.6695 | 0.7677 | 0.8293 | 8.3035 | 8.3653 | 8.4731 |
| (0.375, −0.25, 0.5) | 0.6693 | 0.7688 | 0.8292 | 8.3018 | 8.3854 | 8.4912 |
| (0.5, 0, 0.5) | 0.6226 | 0.7924 | 0.8008 | 8.2882 | 8.3842 | 8.5190 |
| (0.5, 0, 0.25) | 0.6250 | 0.7925 | 0.8005 | 8.2854 | 8.3854 | 8.5274 |
| (0.5, 0, 0) | 0.6274 | 0.7925 | 0.8001 | 8.2826 | 8.3866 | 8.5374 |
| (0.5, 0.25, 0.25) | 0.6471 | 0.7551 | 0.7858 | 8.2749 | 8.4165 | 8.5442 |
| (0.5, 0.25, 0) | 0.6490 | 0.7552 | 0.7856 | 8.2729 | 8.4160 | 8.5605 |
| (0.5, 0.25, 0.5) | 0.6444 | 0.7560 | 0.7853 | 8.2765 | 8.4153 | 8.5353 |
| (0.5, 0.25, −0.25) | 0.6461 | 0.7561 | 0.7850 | 8.2745 | 8.4148 | 8.5476 |
| (0.375, 0.25, −0.25) | 0.6449 | 0.7351 | 0.7830 | 8.2838 | 8.3828 | 8.4909 |
| (0.375, 0.25, 0) | 0.6485 | 0.7346 | 0.7828 | 8.2816 | 8.3848 | 8.5056 |
| (0.375, 0.25, 0.5) | 0.6453 | 0.7359 | 0.7828 | 8.2811 | 8.4084 | 8.4866 |
| (0.375, 0.25, 0.25) | 0.6490 | 0.7355 | 0.7827 | 8.2793 | 8.4073 | 8.5049 |
| (0.375, 0.5, 0.25) | 0.6659 | 0.7358 | 0.7732 | 8.2838 | 8.4234 | 8.5506 |
| (0.375, 0.5, 0) | 0.6654 | 0.7358 | 0.7727 | 8.2850 | 8.4152 | 8.5467 |
| (0.375, 0.5, 0.5) | 0.6627 | 0.7364 | 0.7727 | 8.2850 | 8.4220 | 8.5316 |
| (0.375, 0.5, −0.25) | 0.6622 | 0.7364 | 0.7722 | 8.2862 | 8.4135 | 8.5307 |
| (0.5, 0.5, 0) | 0.6578 | 0.7361 | 0.7514 | 8.2677 | 8.4420 | 8.5860 |
| (0.5, 0.5, 0.25) | 0.6559 | 0.7360 | 0.7510 | 8.2690 | 8.4418 | 8.5654 |
| (0.5, 0.5, 0.5) | 0.6540 | 0.7357 | 0.7507 | 8.2704 | 8.4417 | 8.5519 |

BoltzTraP2 returned 1.0576 eV for the valence band's top and 7.3152 eV for the conduction band's bottom. Their difference is a gap of 6.258 eV, against 6.140 eV in the run that relaxed the cell, which had rVV10 and other settings. The gap is left as it is, with no hybrid's correction.

A series can swing between its points, so 28 further k-points beside the edges were calculated and kept out of the fit:

| k | V1 calculated | V1 fitted | C1 calculated | C1 fitted |
| --- | --- | --- | --- | --- |
| (0.009, −0.007, 0.011) | 1.0571 | 1.0571 | 7.3165 | 7.3165 |
| (0.006, 0.039, −0.028) | 1.0555 | 1.0555 | 7.3210 | 7.3209 |
| (−0.024, 0.024, 0.071) | 1.0554 | 1.0554 | 7.3288 | 7.3288 |
| (−0.044, 0.102, −0.057) | 1.0469 | 1.0469 | 7.3692 | 7.3693 |
| (0.009, −0.007, 0.261) | 1.0573 | 1.0572 | 7.4260 | 7.4260 |
| (0.006, 0.039, 0.222) | 1.0557 | 1.0557 | 7.4040 | 7.4043 |
| (−0.024, 0.024, 0.321) | 1.0556 | 1.0556 | 7.4679 | 7.4676 |
| (−0.044, 0.102, 0.193) | 1.0471 | 1.0471 | 7.4134 | 7.4140 |
| (0.009, −0.007, −0.489) | 1.0573 | 1.0573 | 7.5654 | 7.5655 |
| (0.006, 0.039, 0.472) | 1.0558 | 1.0557 | 7.5679 | 7.5680 |
| (−0.024, 0.024, −0.429) | 1.0556 | 1.0556 | 7.5572 | 7.5578 |
| (−0.044, 0.102, 0.443) | 1.0472 | 1.0471 | 7.5860 | 7.5874 |
| (0.009, 0.243, 0.011) | 1.0120 | 1.0119 | 7.4805 | 7.4809 |
| (0.006, 0.289, −0.028) | 0.9989 | 0.9988 | 7.5412 | 7.5375 |
| (−0.024, 0.274, 0.071) | 1.0094 | 1.0095 | 7.5281 | 7.5262 |
| (−0.044, 0.352, −0.057) | 0.9864 | 0.9862 | 7.6470 | 7.6446 |
| (0.009, 0.243, 0.261) | 1.0123 | 1.0125 | 7.5934 | 7.5931 |
| (0.006, 0.289, 0.222) | 0.9993 | 0.9991 | 7.6276 | 7.6348 |
| (−0.024, 0.274, 0.321) | 1.0096 | 1.0091 | 7.6611 | 7.6672 |
| (−0.044, 0.352, 0.193) | 0.9867 | 0.9860 | 7.6967 | 7.7051 |
| (0.134, −0.007, 0.011) | 0.9973 | 0.9973 | 7.5108 | 7.5108 |
| (0.131, 0.039, −0.028) | 0.9909 | 0.9910 | 7.5069 | 7.5077 |
| (0.101, 0.024, 0.071) | 1.0163 | 1.0163 | 7.4522 | 7.4521 |
| (0.081, 0.102, −0.057) | 1.0136 | 1.0136 | 7.4215 | 7.4224 |
| (0.134, −0.007, −0.239) | 0.9974 | 0.9974 | 7.5463 | 7.5461 |
| (0.131, 0.039, −0.278) | 0.9910 | 0.9911 | 7.5684 | 7.5687 |
| (0.101, 0.024, −0.179) | 1.0162 | 1.0162 | 7.4532 | 7.4529 |
| (0.081, 0.102, −0.307) | 1.0137 | 1.0138 | 7.5200 | 7.5191 |

Over all the bands, weighted by how near each level is to its edge, the root mean square miss is 0.6 meV. The series doesn't overshoot the calculated edges.

### Valleys and band edges

A valley is a minimum of a band's distance from the gap. Minima with a barrier of under 15 meV between them count as one valley, which is placed at a point of symmetry if it holds one, and its depth is that of its lowest point. These lie within 0.3 eV of their edge. Copies are those that symmetry makes, less any that are joined in that way, and more copies or bands hold more carriers at the same energy.

| Carriers | k | Depth (eV) | Copies | Bands |
| --- | --- | --- | --- | --- |
| holes | (0, 0, 0.5) | 0.000 | 1 | 1 |
| holes | (0, 0.5, 0) | 0.164 | 1 | 1 |
| electrons | (0, 0, 0) | 0.000 | 1 | 1 |

The highest valence band is 0.31 eV wide among the calculated points, and the lowest conduction band 0.99 eV.

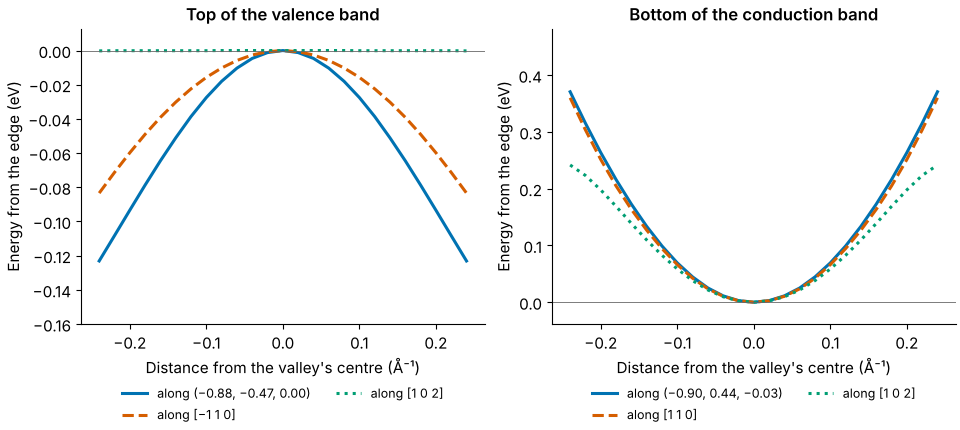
The interpolated bands of Er3Al4O4F13 (S2) near each edge, in r²SCAN, along the three principal axes of that side's conductivity. Thick lines are the band at the edge, and thin ones any of the next three that come into view. The two panels have their own scales.

The band at the holes' edge, in eV from that edge, through k = (0, 0, 0.5):

| Distance (Å⁻¹) | Along (−0.88, −0.47, 0.00) | Along [−1 1 0] | Along [1 0 2] |
| --- | --- | --- | --- |
| −0.24 | −0.1231 | −0.0834 | −0.0002 |
| −0.22 | −0.1083 | −0.0713 | −0.0001 |
| −0.20 | −0.0934 | −0.0598 | −0.0001 |
| −0.18 | −0.0787 | −0.0490 | −0.0001 |
| −0.16 | −0.0645 | −0.0391 | −0.0001 |
| −0.14 | −0.0511 | −0.0302 | −0.0001 |
| −0.12 | −0.0386 | −0.0224 | −0.0001 |
| −0.10 | −0.0275 | −0.0157 | −0.0001 |
| −0.08 | −0.0180 | −0.0102 | 0.0000 |
| −0.06 | −0.0103 | −0.0058 | 0.0000 |
| −0.04 | −0.0046 | −0.0026 | 0.0000 |
| −0.02 | −0.0012 | −0.0007 | 0.0000 |
| 0.00 | 0.0000 | 0.0000 | 0.0000 |
| 0.02 | −0.0012 | −0.0007 | 0.0000 |
| 0.04 | −0.0046 | −0.0026 | 0.0000 |
| 0.06 | −0.0103 | −0.0058 | 0.0000 |
| 0.08 | −0.0180 | −0.0102 | 0.0000 |
| 0.10 | −0.0275 | −0.0157 | −0.0001 |
| 0.12 | −0.0386 | −0.0224 | −0.0001 |
| 0.14 | −0.0511 | −0.0302 | −0.0001 |
| 0.16 | −0.0645 | −0.0391 | −0.0001 |
| 0.18 | −0.0787 | −0.0490 | −0.0001 |
| 0.20 | −0.0934 | −0.0598 | −0.0001 |
| 0.22 | −0.1083 | −0.0713 | −0.0001 |
| 0.24 | −0.1231 | −0.0834 | −0.0002 |

Its rise is its mean move away from the gap at ±0.04 Å⁻¹, and a parabola has m/mₑ = 3.81 eV Å² × k² over that rise. These masses are the fitted series' at this one point, and the next section's average over all the warm carriers.

| Along | Rise (meV) | Mass (mₑ) |
| --- | --- | --- |
| (−0.88, −0.47, 0.00) | 4.60 | 1.3 |
| [−1 1 0] | 2.60 | 2.3 |
| [1 0 2] | 0.00 | flat |

The band at the electrons' edge, in eV from that edge, through k = (0, 0, 0):

| Distance (Å⁻¹) | Along (−0.90, 0.44, −0.03) | Along [1 1 0] | Along [1 0 2] |
| --- | --- | --- | --- |
| −0.24 | 0.3708 | 0.3602 | 0.2418 |
| −0.22 | 0.3153 | 0.3036 | 0.2233 |
| −0.20 | 0.2636 | 0.2515 | 0.1979 |
| −0.18 | 0.2161 | 0.2049 | 0.1689 |
| −0.16 | 0.1728 | 0.1636 | 0.1388 |
| −0.14 | 0.1337 | 0.1270 | 0.1097 |
| −0.12 | 0.0991 | 0.0945 | 0.0827 |
| −0.10 | 0.0693 | 0.0662 | 0.0586 |
| −0.08 | 0.0446 | 0.0423 | 0.0381 |
| −0.06 | 0.0251 | 0.0236 | 0.0216 |
| −0.04 | 0.0112 | 0.0104 | 0.0096 |
| −0.02 | 0.0028 | 0.0026 | 0.0024 |
| 0.00 | 0.0000 | 0.0000 | 0.0000 |
| 0.02 | 0.0028 | 0.0026 | 0.0024 |
| 0.04 | 0.0112 | 0.0104 | 0.0096 |
| 0.06 | 0.0251 | 0.0236 | 0.0216 |
| 0.08 | 0.0446 | 0.0423 | 0.0381 |
| 0.10 | 0.0693 | 0.0662 | 0.0586 |
| 0.12 | 0.0991 | 0.0945 | 0.0827 |
| 0.14 | 0.1337 | 0.1270 | 0.1097 |
| 0.16 | 0.1728 | 0.1636 | 0.1388 |
| 0.18 | 0.2161 | 0.2049 | 0.1689 |
| 0.20 | 0.2636 | 0.2515 | 0.1979 |
| 0.22 | 0.3153 | 0.3036 | 0.2233 |
| 0.24 | 0.3708 | 0.3602 | 0.2418 |

Its rises and masses are found in the same way.

| Along | Rise (meV) | Mass (mₑ) |
| --- | --- | --- |
| (−0.90, 0.44, −0.03) | 11.20 | 0.54 |
| [1 1 0] | 10.40 | 0.59 |
| [1 0 2] | 9.60 | 0.63 |

### Effective masses

The mass that counts for conduction averages over every valley and band that the carriers occupy. With one time τ between collisions, σ = ne²τ/m, so the calculated σ/τ and n give the tensor 1/m without any knowledge of τ.

For holes at 300 K, BoltzTraP2 returned these densities and conductivities, with σ/τ in 10¹⁶ S/(m s):

| Fermi level into the band (eV) | Holes per cm³ | xx | xy | xz | yy | yz | zz |
| --- | --- | --- | --- | --- | --- | --- | --- |
| −0.250 | 1.16×10¹⁶ | 0.0168 | 0.0032 | 0.0000 | 0.0125 | 0.0000 | 0.0000 |
| −0.230 | 2.52×10¹⁶ | 0.0364 | 0.0069 | 0.0000 | 0.0270 | 0.0000 | 0.0000 |
| −0.210 | 5.45×10¹⁶ | 0.0790 | 0.0150 | −0.0001 | 0.0586 | −0.0001 | 0.0000 |
| −0.190 | 1.18×10¹⁷ | 0.1712 | 0.0326 | −0.0002 | 0.1270 | −0.0001 | 0.0000 |
| −0.170 | 2.56×10¹⁷ | 0.3709 | 0.0706 | −0.0005 | 0.2752 | −0.0003 | 0.0000 |
| −0.150 | 5.55×10¹⁷ | 0.8033 | 0.1529 | −0.0010 | 0.5959 | −0.0006 | 0.0001 |
| −0.130 | 1.20×10¹⁸ | 1.7380 | 0.3306 | −0.0022 | 1.2891 | −0.0013 | 0.0002 |
| −0.110 | 2.59×10¹⁸ | 3.7526 | 0.7131 | −0.0048 | 2.7824 | −0.0029 | 0.0003 |
| −0.090 | 5.58×10¹⁸ | 8.0656 | 1.5296 | −0.0103 | 5.9758 | −0.0062 | 0.0007 |
| −0.070 | 1.19×10¹⁹ | 17.1717 | 3.2426 | −0.0219 | 12.7021 | −0.0131 | 0.0016 |
| −0.050 | 2.50×10¹⁹ | 35.8592 | 6.7099 | −0.0456 | 26.4353 | −0.0272 | 0.0034 |
| −0.030 | 5.07×10¹⁹ | 72.1789 | 13.2560 | −0.0916 | 52.8388 | −0.0542 | 0.0069 |
| −0.010 | 9.74×10¹⁹ | 136.4960 | 24.1699 | −0.1725 | 98.5535 | −0.1003 | 0.0137 |

Between those rows, the 1.0×10¹⁷ holes per cm³ of a net doping of 10¹⁷ have this σ/τ, in the same unit:

```
    0.144832     0.027569    -0.000185
    0.027569     0.107455    -0.000111
   -0.000185    -0.000111     0.000013
```

Dividing by ne²/mₑ = 0.2818, also in that unit, gives 1/m in 1/mₑ:

```
    0.51397     0.09783    -0.00066
    0.09783     0.38132    -0.00039
   -0.00066    -0.00039     0.00005
```

Its principal masses are 1.8 along (0.88, 0.47, 0.00), 3.0 along [−1 1 0] and over 30 along [1 0 2]. The conductivity mass of grains side by side is their harmonic mean, 3.35 mₑ. The Fermi level lies 0.194 eV from the edge, inside the gap, where one parabolic band of free electrons would hold 1.36×10¹⁶ per cm³. The density-of-states mass is therefore (1.00×10¹⁷/1.36×10¹⁶)^(2/3) = 3.77 mₑ.

With four different tenths of the k-points left out of the fit, though never the two at the edges, the conductivity mass is 3.353, 3.349, 3.351 and 3.355. Its largest change, 0.0047 mₑ, is taken as the error from the sampling.

For electrons at 300 K, BoltzTraP2 returned these densities and conductivities, with σ/τ in 10¹⁶ S/(m s):

| Fermi level into the band (eV) | Electrons per cm³ | xx | xy | xz | yy | yz | zz |
| --- | --- | --- | --- | --- | --- | --- | --- |
| −0.180 | 1.08×10¹⁶ | 0.0541 | −0.0011 | 0.0003 | 0.0523 | −0.0001 | 0.0453 |
| −0.160 | 2.33×10¹⁶ | 0.1171 | −0.0023 | 0.0006 | 0.1134 | −0.0002 | 0.0981 |
| −0.140 | 5.05×10¹⁶ | 0.2537 | −0.0051 | 0.0013 | 0.2457 | −0.0005 | 0.2124 |
| −0.120 | 1.09×10¹⁷ | 0.5489 | −0.0109 | 0.0028 | 0.5315 | −0.0010 | 0.4595 |
| −0.100 | 2.36×10¹⁷ | 1.1851 | −0.0236 | 0.0061 | 1.1476 | −0.0021 | 0.9919 |
| −0.080 | 5.07×10¹⁷ | 2.5472 | −0.0508 | 0.0131 | 2.4668 | −0.0045 | 2.1315 |
| −0.060 | 1.08×10¹⁸ | 5.4233 | −0.1083 | 0.0282 | 5.2528 | −0.0097 | 4.5363 |
| −0.040 | 2.26×10¹⁸ | 11.3315 | −0.2268 | 0.0598 | 10.9786 | −0.0202 | 9.4704 |
| −0.020 | 4.56×10¹⁸ | 22.8682 | −0.4594 | 0.1241 | 22.1671 | −0.0407 | 19.0806 |
| 0.000 | 8.72×10¹⁸ | 43.6265 | −0.8821 | 0.2473 | 42.3181 | −0.0781 | 36.2912 |
| +0.020 | 1.55×10¹⁹ | 77.1346 | −1.5728 | 0.4637 | 74.8673 | −0.1401 | 63.8466 |
| +0.040 | 2.53×10¹⁹ | 125.3620 | −2.5779 | 0.8056 | 121.6800 | −0.2352 | 102.9980 |
| +0.060 | 3.83×10¹⁹ | 188.3320 | −3.9006 | 1.2889 | 182.6050 | −0.3738 | 153.1650 |
| +0.080 | 5.44×10¹⁹ | 264.9800 | −5.5232 | 1.9014 | 256.3370 | −0.5761 | 212.6700 |
| +0.100 | 7.33×10¹⁹ | 354.0760 | −7.4256 | 2.6023 | 341.4720 | −0.8792 | 279.4910 |
| +0.120 | 9.49×10¹⁹ | 454.6270 | −9.5955 | 3.3217 | 437.1000 | −1.3267 | 351.5410 |

Between those rows, the 1.0×10¹⁷ electrons per cm³ of a net doping of 10¹⁷ have this σ/τ, in the same unit:

```
    0.5027    -0.0100     0.0026
   -0.0100     0.4867    -0.0009
    0.0026    -0.0009     0.4207
```

Dividing by ne²/mₑ = 0.2818, also in that unit, gives 1/m in 1/mₑ:

```
    1.784    -0.036     0.009
   -0.036     1.727    -0.003
    0.009    -0.003     1.493
```

Its principal masses are 0.56 along (0.90, −0.43, 0.03), 0.58 along [1 1 0] and 0.67 along [1 0 2]. The conductivity mass of grains side by side is their harmonic mean, 0.600 mₑ. The Fermi level lies 0.122 eV from the edge, inside the gap, where one parabolic band of free electrons would hold 2.21×10¹⁷ per cm³. The density-of-states mass is therefore (1.00×10¹⁷/2.21×10¹⁷)^(2/3) = 0.590 mₑ.

With four different tenths of the k-points left out of the fit, though never the two at the edges, the conductivity mass is 0.6001, 0.5997, 0.6028 and 0.6026. Its largest change, 0.0032 mₑ, is taken as the error from the sampling. BoltzTraP2's four fits and sums, for both carriers, took 14 s on 4 CPUs (AMD EPYC).

Hotter carriers reach further from the edge, where a band is no longer a parabola and other valleys begin:

| Carriers | T (K) | Lightest | Middle | Heaviest | Conductivity mass | Density-of-states mass |
| --- | --- | --- | --- | --- | --- | --- |
| holes | 300 | 1.77 | 3.04 | over 30 | 3.35 | 3.77 |
| holes | 600 | 2.56 | 4.55 | over 30 | 4.92 | 3.42 |
| holes | 900 | 3.72 | 7.05 | over 30 | 7.31 | 3.46 |
| electrons | 300 | 0.555 | 0.585 | 0.670 | 0.600 | 0.590 |
| electrons | 600 | 0.576 | 0.609 | 0.761 | 0.639 | 0.606 |
| electrons | 900 | 0.597 | 0.634 | 0.909 | 0.689 | 0.623 |

### The undoped crystal

A band holds carriers as N = 2(m kT/2πħ²)^(3/2) levels at its edge would, with m the density-of-states mass above. Heat then excites nᵢ = √(N_c N_v) exp(−E_g/2kT) of each kind. The gap is 6.258 eV, as these bands have it, with no hybrid's correction, which may make nᵢ too high, and is kept at its value for atoms at rest.

| T (K) | N_c (per cm³) | N_v (per cm³) | E_g/2kT | nᵢ (per cm³) | Fermi level above the valence top (eV) |
| --- | --- | --- | --- | --- | --- |
| 300 | 1.14×10¹⁹ | 1.84×10²⁰ | 121.03 | 1.25×10⁻³³ | 3.165 |
| 600 | 3.35×10¹⁹ | 4.49×10²⁰ | 60.51 | 6.43×10⁻⁷ | 3.196 |
| 900 | 6.41×10¹⁹ | 8.38×10²⁰ | 40.34 | 699 | 3.228 |

### The Hall effect

With one kind of carrier alone, a Hall measurement gives n/r in place of the carriers' density n. With one time between collisions, the factor r is 1 for a single parabolic band, and departs from it where bands are warped or where light and heavy carriers conduct together. The sums were taken on a mesh of 99×49×45. For each carrier, S is the sum of v²(−∂f/∂E) along an axis, in 1/mₑ, and A is that of the slopes times the band's curvature in the plane of two axes, in 1/mₑ². For a field along axis 3, r₃ = A₁₂/(S₁S₂), and likewise for the others. None is given where the carriers would have to move along an axis with a mass over 3, since they would hop. A time that changes with energy would raise r. The fit and these sums took 5 s on 16 CPUs (Intel Xeon).

For electrons, axes 1, 2 and 3 lie along (−0.90, 0.44, −0.03), [1 1 0] and [1 0 2].

| T (K) | Per cm³ | S₁ | S₂ | S₃ | A₂₃ | A₁₃ | A₁₂ | r₁ | r₂ | r₃ |
| --- | --- | --- | --- | --- | --- | --- | --- | --- | --- | --- |
| 300 | 10¹⁷ | 1.801 | 1.710 | 1.492 | 2.556 | 2.692 | 3.082 | 1.00 | 1.00 | 1.00 |
| 300 | 10¹⁹ | 1.791 | 1.702 | 1.473 | 2.512 | 2.643 | 3.050 | 1.00 | 1.00 | 1.00 |
| 300 | 10²⁰ | 1.712 | 1.614 | 1.304 | 2.112 | 2.237 | 2.763 | 1.00 | 1.00 | 1.00 |
| 600 | 10¹⁷ | 1.735 | 1.643 | 1.315 | 2.183 | 2.302 | 2.855 | 1.01 | 1.01 | 1.00 |
| 600 | 10¹⁹ | 1.729 | 1.637 | 1.297 | 2.146 | 2.263 | 2.833 | 1.01 | 1.01 | 1.00 |
| 600 | 10²⁰ | 1.678 | 1.585 | 1.132 | 1.824 | 1.925 | 2.661 | 1.02 | 1.01 | 1.00 |
| 900 | 10¹⁷ | 1.674 | 1.578 | 1.101 | 1.792 | 1.892 | 2.655 | 1.03 | 1.03 | 1.01 |
| 900 | 10¹⁹ | 1.669 | 1.573 | 1.085 | 1.762 | 1.861 | 2.639 | 1.03 | 1.03 | 1.01 |
| 900 | 10²⁰ | 1.630 | 1.532 | 0.9425 | 1.505 | 1.592 | 2.512 | 1.04 | 1.04 | 1.01 |

### Limits

A mass's error bar is its largest change when a tenth of the k-points is left out of the fit. That covers the sampling alone, and not the functional or the model. The 4f electrons are held in the core, so their levels and moments, which may trap or scatter carriers, are left out. No Boltzmann mobility is given for holes. The holes' conductivity mass is over 3 electron masses, so they would go only about an atomic spacing between collisions, and band transport doesn't describe them. No Boltzmann mobility is given for electrons. It would need the static permittivity and the elastic constants of this cell from DFT. Whether the crystal can be doped is a question for its defects.

## Thermoelectric transport in Er3Al4O4F13 (S2)

The bands are VASP's, in r²SCAN, with a Hubbard U where the polymorph has one.

The values are those of state S2, which stands for the polymorph. The bands, and any rates of scattering, are those of the calculation of the carriers.

### From the bands alone

The Seebeck coefficient S is the mean entropy that a carrier takes with it, over its charge. It depends on how the time between collisions changes with energy, and not on its size, so with few carriers, all of one kind, the bands nearly settle it. Rigid bands are filled to each doping. Two simple models show how much it hangs on the scattering: one time for all carriers, and a rate in proportion to the density of states, as sound waves give. σ/τ is the conductivity for each second of that one time. A mean S is tr(σS)/tr σ, in which each direction counts by its conductivity, so off-diagonal terms can put it outside the three entries shown. The second model's rate can turn the sign of S, which is that model's doing and no prediction. Where heat excites about as many carriers as the doping gives, electrons and holes cancel in S, which then hangs on the gap and on the ratio of their times.

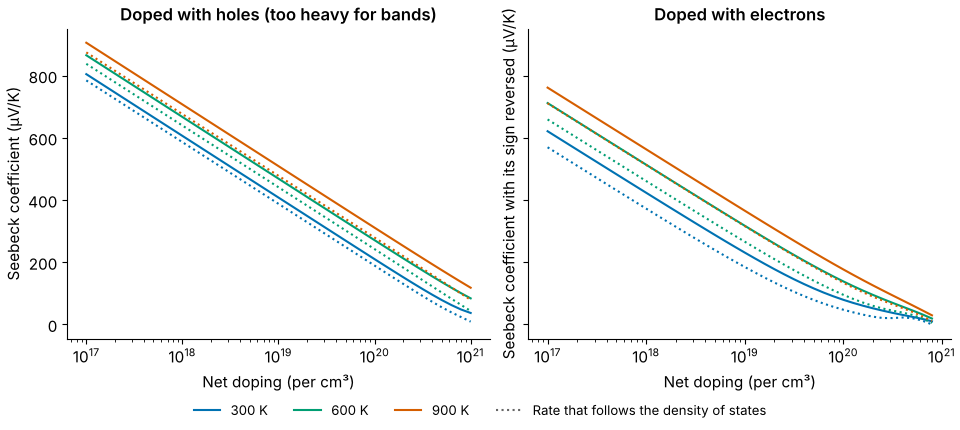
The Seebeck coefficient of Er3Al4O4F13 (S2) from its bands alone, for grains side by side. Solid lines give every carrier the same time between collisions, and dotted ones a rate of scattering in proportion to the density of states. Where the carriers are too heavy for bands, the values are only formal.

With holes, which are too heavy for band transport, so that these are formal values, BoltzTraP2's sums give the following, with S in μV/K:

| T (K) | Net doping per cm³ | Fermi level into the band (eV) | S xx | S yy | S zz | Mean S | Mean S in the second model | σ/τ (S/(m s)) |
| --- | --- | --- | --- | --- | --- | --- | --- | --- |
| 300 | 10¹⁷ | −0.194 | +815 | +796 | +857 | +805 | +785 | 8.41×10¹⁴ |
| 300 | 3×10¹⁷ | −0.166 | +720 | +701 | +762 | +710 | +690 | 2.52×10¹⁵ |
| 300 | 10¹⁸ | −0.135 | +617 | +597 | +659 | +606 | +586 | 8.41×10¹⁵ |
| 300 | 3×10¹⁸ | −0.106 | +522 | +502 | +564 | +512 | +492 | 2.52×10¹⁶ |
| 300 | 10¹⁹ | −0.075 | +418 | +399 | +460 | +408 | +388 | 8.37×10¹⁶ |
| 300 | 3×10¹⁹ | −0.045 | +324 | +304 | +365 | +313 | +293 | 2.49×10¹⁷ |
| 300 | 10²⁰ | −0.009 | +221 | +199 | +258 | +210 | +189 | 8.03×10¹⁷ |
| 300 | 3×10²⁰ | +0.033 | +132 | +102 | +152 | +118 | +96 | 2.17×10¹⁸ |
| 300 | 10²¹ | +0.110 | +49 | +11 | +53 | +37 | +9 | 4.69×10¹⁸ |
| 600 | 10¹⁷ | −0.435 | +878 | +850 | +965 | +866 | +838 | 5.73×10¹⁴ |
| 600 | 3×10¹⁷ | −0.378 | +784 | +755 | +870 | +771 | +743 | 1.72×10¹⁵ |
| 600 | 10¹⁸ | −0.316 | +680 | +651 | +766 | +667 | +640 | 5.73×10¹⁵ |
| 600 | 3×10¹⁸ | −0.259 | +585 | +557 | +672 | +573 | +545 | 1.72×10¹⁶ |
| 600 | 10¹⁹ | −0.196 | +482 | +453 | +568 | +469 | +441 | 5.71×10¹⁶ |
| 600 | 3×10¹⁹ | −0.139 | +387 | +358 | +474 | +374 | +346 | 1.70×10¹⁷ |
| 600 | 10²⁰ | −0.073 | +284 | +254 | +373 | +271 | +242 | 5.49×10¹⁷ |
| 600 | 3×10²⁰ | −0.007 | +190 | +160 | +288 | +178 | +147 | 1.51×10¹⁸ |
| 600 | 10²¹ | +0.085 | +93 | +66 | +235 | +84 | +43 | 3.71×10¹⁸ |
| 900 | 10¹⁷ | −0.701 | +915 | +892 | +1079 | +906 | +875 | 3.86×10¹⁴ |
| 900 | 3×10¹⁷ | −0.615 | +820 | +798 | +985 | +811 | +780 | 1.16×10¹⁵ |
| 900 | 10¹⁸ | −0.522 | +716 | +694 | +881 | +708 | +676 | 3.85×10¹⁵ |
| 900 | 3×10¹⁸ | −0.437 | +622 | +599 | +786 | +613 | +582 | 1.16×10¹⁶ |
| 900 | 10¹⁹ | −0.343 | +518 | +496 | +683 | +509 | +478 | 3.84×10¹⁶ |
| 900 | 3×10¹⁹ | −0.257 | +423 | +401 | +589 | +415 | +383 | 1.14×10¹⁷ |
| 900 | 10²⁰ | −0.162 | +320 | +298 | +487 | +311 | +279 | 3.72×10¹⁷ |
| 900 | 3×10²⁰ | −0.070 | +226 | +204 | +397 | +218 | +184 | 1.04×10¹⁸ |
| 900 | 10²¹ | +0.044 | +123 | +106 | +307 | +118 | +79 | 2.75×10¹⁸ |

With four different tenths of the k-points left out of the fit, the mean S at 300 K and 10¹⁹ holes per cm³ is +408.1, +408.0, +408.1 and +408.1.

With electrons, BoltzTraP2's sums give the following, with S in μV/K:

| T (K) | Net doping per cm³ | Fermi level into the band (eV) | S xx | S yy | S zz | Mean S | Mean S in the second model | σ/τ (S/(m s)) |
| --- | --- | --- | --- | --- | --- | --- | --- | --- |
| 300 | 10¹⁷ | −0.122 | −623 | −623 | −618 | −621 | −570 | 4.70×10¹⁵ |
| 300 | 3×10¹⁷ | −0.094 | −528 | −528 | −523 | −527 | −475 | 1.41×10¹⁶ |
| 300 | 10¹⁸ | −0.062 | −425 | −425 | −420 | −424 | −373 | 4.70×10¹⁶ |
| 300 | 3×10¹⁸ | −0.032 | −332 | −332 | −327 | −330 | −280 | 1.41×10¹⁷ |
| 300 | 10¹⁹ | +0.005 | −233 | −233 | −228 | −231 | −185 | 4.66×10¹⁷ |
| 300 | 3×10¹⁹ | +0.048 | −151 | −150 | −145 | −149 | −108 | 1.38×10¹⁸ |
| 300 | 10²⁰ | +0.124 | −83 | −82 | −71 | −79 | −47 | 4.35×10¹⁸ |
| 300 | 3×10²⁰ | +0.249 | −45 | −48 | −10 | −39 | −20 | 1.14×10¹⁹ |
| 600 | 10¹⁷ | −0.301 | −718 | −718 | −697 | −712 | −659 | 4.41×10¹⁵ |
| 600 | 3×10¹⁷ | −0.244 | −623 | −623 | −602 | −617 | −565 | 1.32×10¹⁶ |
| 600 | 10¹⁸ | −0.181 | −519 | −520 | −498 | −514 | −461 | 4.41×10¹⁶ |
| 600 | 3×10¹⁸ | −0.123 | −425 | −426 | −404 | −420 | −367 | 1.32×10¹⁷ |
| 600 | 10¹⁹ | −0.057 | −323 | −324 | −302 | −318 | −266 | 4.38×10¹⁷ |
| 600 | 3×10¹⁹ | +0.010 | −234 | −235 | −210 | −228 | −179 | 1.30×10¹⁸ |
| 600 | 10²⁰ | +0.105 | −146 | −148 | −114 | −139 | −95 | 4.13×10¹⁸ |
| 600 | 3×10²⁰ | +0.241 | −82 | −83 | −30 | −72 | −46 | 1.10×10¹⁹ |
| 900 | 10¹⁷ | −0.501 | −772 | −771 | −733 | −762 | −711 | 4.09×10¹⁵ |
| 900 | 3×10¹⁷ | −0.416 | −677 | −676 | −638 | −667 | −617 | 1.23×10¹⁶ |
| 900 | 10¹⁸ | −0.322 | −574 | −572 | −535 | −563 | −513 | 4.09×10¹⁶ |
| 900 | 3×10¹⁸ | −0.236 | −479 | −478 | −440 | −469 | −419 | 1.22×10¹⁷ |
| 900 | 10¹⁹ | −0.140 | −376 | −375 | −337 | −366 | −316 | 4.06×10¹⁷ |
| 900 | 3×10¹⁹ | −0.047 | −284 | −283 | −243 | −274 | −226 | 1.20×10¹⁸ |
| 900 | 10²⁰ | +0.073 | −189 | −187 | −141 | −177 | −134 | 3.85×10¹⁸ |
| 900 | 3×10²⁰ | +0.225 | −111 | −104 | −49 | −97 | −67 | 1.03×10¹⁹ |

With four different tenths of the k-points left out of the fit, the mean S at 300 K and 10¹⁹ electrons per cm³ is −231.3, −231.6, −232.0 and −232.1.

### Limits

The error bar on a Seebeck coefficient from the bands alone is its largest change when a tenth of the k-points is left out of the fit. That covers the sampling alone, and not the functional or the model. The 4f electrons are held in the core, so their levels and moments, which may trap or scatter carriers, are left out. No power factor is given for holes. The holes' conductivity mass is over 3 electron masses, so they would go only about an atomic spacing between collisions, and band transport doesn't describe them. No power factor is given for electrons. It would need the static permittivity and the elastic constants of this cell from DFT. The holes are so heavy that they may hop, and the Seebeck coefficient of a band then doesn't apply. The bands are taken as rigid, and as they are at 0 K. Whether the crystal can be doped so far, or survives these temperatures, isn't decided here.
